# Simulated properties of TiRe6Si2O18, polymorph S1

The nominal charges in TiRe6Si2O18 are Ti +4, Re +4, Si +4 and O -2. A structure search gave the polymorphs and their orderings their names. “The learned potential” is the interatomic potential of that search. PET-MAD and PET-OMat are open learned potentials, and are named wherever they're used. Our DFT code, like VASP, is a plane-wave DFT code. These logs supplement a report on the compound, whose other calculations supply the inputs that aren't derived here.

S1, an ordered state, as relaxed in r²SCAN+rVV10 with no U, in fractional coordinates:
P-31m; a 4.617, b 4.617, c 13.925, α 90.0, β 90.0, γ 120.0
Ti 1a 0.000 0.000 0.000
Si 2e 0.000 0.000 0.339
Re 2d 0.667 0.333 0.500
Re 4h 0.667 0.333 0.823
O 6k 0.327 0.327 0.087
O 6k 0.000 0.692 0.736
O 6k 0.689 0.000 0.412
Ti has 6 O at 1.93 Å; Si has 6 O at 1.76 Å; Re has 6 O at 2.00–2.01 Å; Re–Re contacts of 2.67 Å.
By those neighbours, no two Ti share an anion; no two Si share an anion; the Re polyhedra share edges with one another and form sheets. All the bonds between cations and anions together form a three-dimensional network.

A calculation below may use another cell or other axes, or relax the structure again.

## Magnetism of TiRe6Si2O18, polymorph S1

The report has this polymorph's magnetic study, which fixed its Hubbard U as follows.

Our DFT code, linear response in r²SCAN+U, polymorph S1, in a first state, with U in = Re 4.0 eV, cell repeated 2×1×1
Crystal: 54 atoms, lattice volume = 514.109 Å³
Re (atom 21 and its equivalents): n₀ = 5.1414, χ₀ = -0.7473 eV⁻¹, χ = -0.1916 eV⁻¹, U = 3.819 eV
Re (atom 22 and its equivalents): n₀ = 5.1304, χ₀ = -0.7672 eV⁻¹, χ = -0.1934 eV⁻¹, U = 3.810 eV

Our DFT code, linear response in r²SCAN+U, polymorph S1, in the lowest state of that study, with U in = Re 3.81 eV, cell repeated 2×1×1
Crystal: 54 atoms, lattice volume = 514.109 Å³
The response gave no U.

U by element, polymorph S1. The U used comes from the state before the last search, as the mean over that element's sites, and the last column is how far it moves when recalculated in that search's lowest state
element  U used (eV)  from             change (eV)
Re       3.81         linear response  no usable value

## Ideal strength of TiRe6Si2O18, polymorph S1

The ideal strength is the highest stress that a perfect crystal bears before it gives way. A real one fails at its flaws far sooner, but the ideal strength sets the limit, and shows which bonds go first and whether shear or tension is the easier way to fail.

The settings and the unstrained structure are those of the elastic constants: VASP with plane waves up to 600 eV and r²SCAN+rVV10, in a cell of 27 atoms with a 5×5×2 k-mesh. There is no spin polarisation or spin–orbit coupling. A load is applied in steps, each to the last one's relaxed cell. One strain is imposed, and the other five and the atoms relax until those stresses match the unstrained cell's, to forces under 10 meV/Å, or 20 after eight points. A relaxation starts from a guess in the open learned potential PET-OMat, where that stays near the start. That guess could break a bond too soon, so where the stress falls by over 3% straight after its highest, the step is done again without it. A load ends once its stress has fallen by about 2% from its highest, or after twelve steps, or at a step that doesn't settle. So only the first peak is found, which may be a slip or a change of structure rather than a fracture. The first pull is across the most widely spaced planes. The shear slides the most widely spaced planes along their shortest repeat, in one sense only. The cell keeps whatever symmetry the load leaves it, so a weaker way of failing that breaks that symmetry, or needs a larger cell, would be missed. The numbers of k-points and of points in the Fourier grids stay as they were, so along a stretch the k-mesh gets finer and the grids coarser.

For each point the listings have VASP's last cycle, its energy in eV and its stress, and then the largest force. The stress is in kbar, in the order xx, yy, zz, xy, yz, zx, and is positive in compression. In the tables it is multiplied by −0.1 and resolved on the load. It is the true stress, and the strain is the engineering one. Normal stresses first have the finite basis's offset taken off, which is 0.624 GPa, with tension positive, times the unstrained volume over the cell's own. The unstrained cell keeps a stress of 0.003 0.003 -0.012 0.000 0.000 0.000 GPa, with tension positive and in the order xx, yy, zz, yz, xz, xy. Indices are the conventional cell's, and Cartesian directions refer to the frame that has x along a and z along c. The unstrained cell's last point was:

```
DAV:  14    -0.516737678386E+03    0.13824E-08   -0.11368E-08  1484   0.830E-04
   1 F= -.51673768E+03 E0= -.51673768E+03  d E =-.524989E-07
  in kB      -6.26306    -6.26306    -6.11912    -0.00000     0.00000     0.00000
```

Gaps are followed on the k-mesh alone, whose points are in the calculated cell's reciprocal vectors, so the true one may be smaller.

The levels, in eV, are:

```
on the mesh  k = 0.0000 0.0000 0.5000  highest filled 9.3772  lowest empty 9.5651
```

The gap is 9.5651 − 9.3772 = 0.1879 eV.

### The pull along [0 0 1]

In Cartesian axes the pull is along (0.00, 0.00, 1.00). Each step adds a strain of 3% to the last cell. At step 7 the stress fell when the relaxation started from the guess, so that run is set aside, and from that step on the listings are of runs without one.

Step 1:

```
point 1
DAV:  29    -0.516476305450E+03    0.82966E-06   -0.60816E-06  2834   0.165E-02
   1 F= -.51647631E+03 E0= -.51647631E+03  d E =-.560516E-08
  in kB       5.12141     5.12141  -110.38601     0.00000     0.00000    -0.00000
  largest force 73.2 meV/Å
point 2
DAV:  10    -0.516479766391E+03   -0.11173E-05   -0.27647E-06  1930   0.132E-02
   1 F= -.51647977E+03 E0= -.51647977E+03  d E =-.304945E-08
  in kB      -6.50589    -6.50589  -115.40017     0.00000    -0.00000     0.00000
  largest force 35.0 meV/Å
point 3
DAV:   6    -0.516479836794E+03    0.24152E-06   -0.14906E-06  1776   0.141E-02
   1 F= -.51647984E+03 E0= -.51647984E+03  d E =-.696291E-08
  in kB      -6.58137    -6.58137  -115.72304     0.00000     0.00000     0.00000
  largest force 20.5 meV/Å
point 4
DAV:   5    -0.516479760788E+03   -0.13099E-05   -0.67256E-06  2926   0.187E-02
   1 F= -.51647976E+03 E0= -.51647976E+03  d E =-.499167E-08
  in kB      -6.37515    -6.37515  -115.62680     0.00000     0.00000    -0.00000
  largest force 4.1 meV/Å
```

The last point's cell, positions and forces are:

```
  volume of cell :      260.09
      direct lattice vectors                 reciprocal lattice vectors
     4.576752321  0.000000000  0.000000000     0.218495547  0.126148463 -0.000000000
    -2.288376160  3.963583776  0.000000000     0.000000000  0.252296925  0.000000000
     0.000000000  0.000000000 14.337741700     0.000000000 -0.000000000  0.069745991

 POSITION                                       TOTAL-FORCE (eV/Angst)
 -----------------------------------------------------------------------------------
      0.74605      1.29220      1.26408         0.000944      0.001636      0.001278
     -1.58060      2.73768     10.54511        -0.000129      0.000224      0.004109
      3.15070      0.00000      5.91673        -0.000535     -0.000000     -0.000635
      1.57535      2.72859      8.42101        -0.000268     -0.000463      0.000635
      1.58060      2.73768      3.79263         0.000129      0.000224     -0.004109
      1.54232      2.67138     13.07366        -0.000944     -0.001636     -0.001278
      0.70778      1.22591     10.54511        -0.000129     -0.000224      0.004109
      0.71302      1.23500      5.91673         0.000268      0.000463     -0.000635
      1.49210      0.00000     13.07366         0.001889     -0.000000     -0.001278
      1.42605      0.00000      8.42101         0.000535     -0.000000      0.000635
      1.41555      0.00000      3.79263        -0.000259     -0.000000     -0.004109
     -1.57535      2.72859      5.91673         0.000268     -0.000463     -0.000635
     -1.54232      2.67138      1.26408         0.000944     -0.001636      0.001278
      3.16120      0.00000     10.54511         0.000259     -0.000000      0.004109
      3.08465      0.00000      1.26408        -0.001889      0.000000      0.001278
     -0.71302      1.23500      8.42101        -0.000268      0.000463      0.000635
     -0.74605      1.29220     13.07366        -0.000944      0.001636     -0.001278
     -0.70778      1.22591      3.79263         0.000129     -0.000224     -0.004109
      0.00000      0.00000      4.85708        -0.000000     -0.000000      0.001783
      0.00000      0.00000      9.48066        -0.000000     -0.000000     -0.001783
      0.00000      0.00000      0.00000        -0.000000     -0.000000      0.000000
      2.28838      1.32119      7.16887        -0.000000     -0.000000      0.000000
      2.28838      1.32119     11.79554        -0.000000      0.000000      0.000004
      2.28838      1.32119      2.54220         0.000000     -0.000000     -0.000004
      0.00000      2.64239     11.79554        -0.000000      0.000000      0.000004
      0.00000      2.64239      7.16887        -0.000000      0.000000      0.000000
      0.00000      2.64239      2.54220        -0.000000     -0.000000     -0.000004
 -----------------------------------------------------------------------------------
    total drift:                               -0.000000      0.000000     -0.000000
```

The levels, in eV, are:

```
on the mesh  k = 0.0000 0.0000 0.5000  highest filled 9.0439  lowest empty 9.2532
```

The gap is 9.2532 − 9.0439 = 0.2093 eV.

Step 2:

```
point 1
DAV:  13    -0.515668737127E+03    0.74149E-06   -0.18154E-06  2200   0.156E-02
   1 F= -.51566874E+03 E0= -.51566874E+03  d E =-.215054E-09
  in kB       4.76752     4.76752  -228.35581     0.00000    -0.00000     0.00000
  largest force 117.9 meV/Å
point 2
DAV:  12    -0.515673912648E+03   -0.65650E-06   -0.96258E-07  1752   0.110E-02
   1 F= -.51567391E+03 E0= -.51567391E+03  d E =-.168940E-10
  in kB      -6.37164    -6.37164  -230.15162    -0.00000     0.00000    -0.00000
  largest force 90.6 meV/Å
point 3
DAV:   6    -0.515674095382E+03    0.13474E-05   -0.10286E-05  3504   0.258E-02
   1 F= -.51567410E+03 E0= -.51567410E+03  d E =-.277359E-09
  in kB      -6.97706    -6.97706  -230.49746    -0.00000     0.00000     0.00000
  largest force 46.2 meV/Å
point 4
DAV:   5    -0.515674076760E+03    0.20345E-06   -0.56333E-06  2364   0.256E-02
   1 F= -.51567408E+03 E0= -.51567408E+03  d E =-.114244E-09
  in kB      -6.89384    -6.89384  -231.02900    -0.00000     0.00000     0.00000
  largest force 9.6 meV/Å
point 5
DAV:   7    -0.515674024734E+03   -0.50431E-06   -0.14848E-06  1808   0.112E-02
   1 F= -.51567402E+03 E0= -.51567402E+03  d E =-.624168E-10
  in kB      -4.80054    -4.80054  -230.02871    -0.00000     0.00000     0.00000
  largest force 17.2 meV/Å
point 6
DAV:   7    -0.515673955714E+03    0.10363E-05   -0.83959E-07  1582   0.102E-02
   1 F= -.51567396E+03 E0= -.51567396E+03  d E =-.870919E-10
  in kB      -5.46246    -5.46246  -230.12886    -0.00000     0.00000     0.00000
  largest force 3.1 meV/Å
point 7
DAV:   5    -0.515674014864E+03    0.21724E-06   -0.20945E-06  1632   0.118E-02
   1 F= -.51567401E+03 E0= -.51567401E+03  d E =-.916985E-10
  in kB      -5.59837    -5.59837  -230.13534    -0.00000    -0.00000     0.00000
  largest force 3.2 meV/Å
```

The last point's cell, positions and forces are:

```
  volume of cell :      263.78
      direct lattice vectors                 reciprocal lattice vectors
     4.541508235  0.000000029  0.000000000     0.220191167  0.127127431 -0.000000000
    -2.270754143  3.933061489  0.000000000    -0.000000002  0.254254860  0.000000000
     0.000000000  0.000000000 14.767874000     0.000000000 -0.000000000  0.067714554

 POSITION                                       TOTAL-FORCE (eV/Angst)
 -----------------------------------------------------------------------------------
      0.73855      1.27920      1.32343         0.000151      0.000262      0.001951
     -1.56537      2.71129     10.86086         0.000053     -0.000092     -0.001183
      3.12229      0.00000      6.10313        -0.000905     -0.000000     -0.000562
      1.56114      2.70398      8.66474        -0.000453     -0.000784      0.000562
      1.56537      2.71129      3.90702        -0.000053     -0.000092      0.001183
      1.53221      2.65386     13.44444        -0.000151     -0.000262     -0.001951
      0.70539      1.22177     10.86086         0.000053      0.000092     -0.001183
      0.70961      1.22908      6.10313         0.000453      0.000784     -0.000562
      1.47709      0.00000     13.44444         0.000302      0.000000     -0.001951
      1.41922      0.00000      8.66474         0.000905      0.000000      0.000562
      1.41077      0.00000      3.90702         0.000106      0.000000      0.001183
     -1.56114      2.70398      6.10313         0.000453     -0.000784     -0.000562
     -1.53221      2.65386      1.32343         0.000151     -0.000262      0.001951
      3.13073      0.00000     10.86086        -0.000106     -0.000000     -0.001183
      3.06442      0.00000      1.32343        -0.000302     -0.000000      0.001951
     -0.70961      1.22908      8.66474        -0.000453      0.000784      0.000562
     -0.73855      1.27920     13.44444        -0.000151      0.000262     -0.001951
     -0.70539      1.22177      3.90702        -0.000053      0.000092      0.001183
      0.00000      0.00000      5.00670         0.000000     -0.000000     -0.003165
      0.00000      0.00000      9.76118         0.000000     -0.000000      0.003165
      0.00000      0.00000      0.00000         0.000000     -0.000000      0.000000
      2.27075      1.31102      7.38394        -0.000000      0.000000      0.000000
      2.27075      1.31102     12.14222        -0.000000     -0.000000     -0.000689
      2.27075      1.31102      2.62566         0.000000     -0.000000      0.000689
     -0.00000      2.62204     12.14222         0.000000     -0.000000     -0.000689
     -0.00000      2.62204      7.38394         0.000000     -0.000000      0.000000
     -0.00000      2.62204      2.62566        -0.000000      0.000000      0.000689
 -----------------------------------------------------------------------------------
    total drift:                                0.000000     -0.000000     -0.000000
```

The levels, in eV, are:

```
on the mesh  k = 0.0000 0.0000 0.5000  highest filled 8.6807  lowest empty 8.9220
```

The gap is 8.9220 − 8.6807 = 0.2413 eV.

Step 3:

```
point 1
DAV:  13    -0.514281132995E+03   -0.48755E-06   -0.12963E-05  3808   0.352E-02
   1 F= -.51428113E+03 E0= -.51428113E+03  d E =-.121029E-10
  in kB       4.82582     4.82582  -345.35606    -0.00000    -0.00000    -0.00000
  largest force 68.4 meV/Å
point 2
DAV:  10    -0.514285461509E+03   -0.95486E-06   -0.27184E-06  2160   0.106E-02
   1 F= -.51428546E+03 E0= -.51428546E+03  d E =-.315298E-12
  in kB      -6.07217    -6.07217  -346.29140    -0.00000     0.00000     0.00000
  largest force 69.0 meV/Å
point 3
DAV:   8    -0.514285599297E+03    0.93643E-06   -0.33071E-06  2040   0.178E-02
   1 F= -.51428560E+03 E0= -.51428560E+03  d E =-.367120E-11
  in kB      -6.62944    -6.62944  -346.55469    -0.00000     0.00000     0.00000
  largest force 51.7 meV/Å
point 4
DAV:   7    -0.514285375380E+03   -0.58216E-06   -0.12315E-05  3648   0.257E-02
   1 F= -.51428538E+03 E0= -.51428538E+03  d E =-.102493E-11
  in kB      -6.22400    -6.22400  -346.64612     0.00000     0.00000     0.00000
  largest force 1.2 meV/Å
```

The last point's cell, positions and forces are:

```
  volume of cell :      268.16
      direct lattice vectors                 reciprocal lattice vectors
     4.511808266  0.000000029  0.000000000     0.221640623  0.127964275 -0.000000000
    -2.255904158  3.907340561  0.000000000    -0.000000002  0.255928548  0.000000000
     0.000000000  0.000000000 15.210910200     0.000000000 -0.000000000  0.065742285

 POSITION                                       TOTAL-FORCE (eV/Angst)
 -----------------------------------------------------------------------------------
      0.73262      1.26893      1.38730         0.000132      0.000229      0.000926
     -1.55236      2.68877     11.18824        -0.000288      0.000498      0.001048
      3.09773      0.00000      6.29734         0.000088      0.000000     -0.000192
      1.54887      2.68272      8.91357         0.000044      0.000076      0.000192
      1.55236      2.68877      4.02267         0.000288      0.000498     -0.001048
      1.52329      2.63841     13.82361        -0.000132     -0.000229     -0.000926
      0.70354      1.21857     11.18824        -0.000288     -0.000498      0.001048
      0.70704      1.22462      6.29734        -0.000044     -0.000076     -0.000192
      1.46523      0.00000     13.82361         0.000265      0.000000     -0.000926
      1.41407      0.00000      8.91357        -0.000088     -0.000000      0.000192
      1.40708      0.00000      4.02267        -0.000575     -0.000000     -0.001048
     -1.54887      2.68272      6.29734        -0.000044      0.000076     -0.000192
     -1.52329      2.63841      1.38730         0.000132     -0.000229      0.000926
      3.10473      0.00000     11.18824         0.000575      0.000000      0.001048
      3.04658      0.00000      1.38730        -0.000265     -0.000000      0.000926
     -0.70704      1.22462      8.91357         0.000044     -0.000076      0.000192
     -0.73262      1.26893     13.82361        -0.000132      0.000229     -0.000926
     -0.70354      1.21857      4.02267         0.000288     -0.000498     -0.001048
      0.00000      0.00000      5.16092        -0.000000      0.000000      0.000155
      0.00000      0.00000     10.04999        -0.000000      0.000000     -0.000155
      0.00000      0.00000      0.00000        -0.000000      0.000000     -0.000000
      2.25590      1.30245      7.60546        -0.000000      0.000000     -0.000000
      2.25590      1.30245     12.49839         0.000000      0.000000     -0.000429
      2.25590      1.30245      2.71252         0.000000      0.000000      0.000429
     -0.00000      2.60489     12.49839        -0.000000      0.000000     -0.000429
     -0.00000      2.60489      7.60546         0.000000     -0.000000     -0.000000
     -0.00000      2.60489      2.71252        -0.000000     -0.000000      0.000429
 -----------------------------------------------------------------------------------
    total drift:                                0.000000     -0.000000     -0.000000
```

The levels, in eV, are:

```
on the mesh  k = 0.0000 0.0000 0.5000  highest filled 8.2898  lowest empty 8.5645
```

The gap is 8.5645 − 8.2898 = 0.2747 eV.

Step 4:

```
point 1
DAV:  53    -0.512298136097E+03    0.80363E-08   -0.58841E-06  2808   0.106E-02
   1 F= -.51229814E+03 E0= -.51229814E+03  d E =-.314816E-11
  in kB       2.14402     2.14402  -457.26857     0.00000     0.00000     0.00000
  largest force 41.8 meV/Å
point 2
DAV:  13    -0.512299306214E+03    0.19312E-06   -0.25574E-06  2480   0.142E-02
   1 F= -.51229931E+03 E0= -.51229931E+03  d E =-.161976E-13
  in kB      -6.10006    -6.10006  -458.66465    -0.00000     0.00000    -0.00000
  largest force 32.1 meV/Å
point 3
DAV:   7    -0.512299268463E+03    0.83310E-09   -0.50981E-07  1736   0.688E-03
   1 F= -.51229927E+03 E0= -.51229927E+03  d E =-.139272E-11
  in kB      -6.24208    -6.24208  -458.83599     0.00000    -0.00000    -0.00000
  largest force 35.2 meV/Å
point 4
DAV:   6    -0.512299446883E+03    0.96775E-06   -0.75267E-06  3192   0.232E-02
   1 F= -.51229945E+03 E0= -.51229945E+03  d E =-.219692E-12
  in kB      -5.97945    -5.97945  -458.88043     0.00000     0.00000    -0.00000
  largest force 2.7 meV/Å
```

The last point's cell, positions and forces are:

```
  volume of cell :      273.22
      direct lattice vectors                 reciprocal lattice vectors
     4.487396248  0.000000000  0.000000000     0.222846378  0.128660416 -0.000000000
    -2.243698124  3.886199148  0.000000000    -0.000000000  0.257320833  0.000000000
     0.000000000  0.000000000 15.667237500     0.000000000 -0.000000000  0.063827462

 POSITION                                       TOTAL-FORCE (eV/Angst)
 -----------------------------------------------------------------------------------
      0.72831      1.26147      1.45783        -0.000114     -0.000197     -0.000900
     -1.54154      2.67002     11.52657        -0.000243      0.000421      0.002116
      3.07702      0.00000      6.50040        -0.000721     -0.000000     -0.002055
      1.53851      2.66477      9.16684        -0.000360     -0.000624      0.002055
      1.54154      2.67002      4.14066         0.000243      0.000421     -0.002116
      1.51539      2.62473     14.20941         0.000114      0.000197      0.000900
      0.70216      1.21618     11.52657        -0.000243     -0.000421      0.002116
      0.70519      1.22143      6.50040         0.000360      0.000624     -0.002055
      1.45662      0.00000     14.20941        -0.000228      0.000000      0.000900
      1.41038      0.00000      9.16684         0.000721      0.000000      0.002055
      1.40432      0.00000      4.14066        -0.000486     -0.000000     -0.002116
     -1.53851      2.66477      6.50040         0.000360     -0.000624     -0.002055
     -1.51539      2.62473      1.45783        -0.000114      0.000197     -0.000900
      3.08307      0.00000     11.52657         0.000486      0.000000      0.002116
      3.03078      0.00000      1.45783         0.000228      0.000000     -0.000900
     -0.70519      1.22143      9.16684        -0.000360      0.000624      0.002055
     -0.72831      1.26147     14.20941         0.000114     -0.000197      0.000900
     -0.70216      1.21618      4.14066         0.000243     -0.000421     -0.002116
      0.00000      0.00000      5.32089        -0.000000      0.000000      0.002675
      0.00000      0.00000     10.34634        -0.000000      0.000000     -0.002675
      0.00000      0.00000      0.00000        -0.000000      0.000000     -0.000000
      2.24370      1.29540      7.83362         0.000000     -0.000000     -0.000000
      2.24370      1.29540     12.86310         0.000000     -0.000000     -0.000257
      2.24370      1.29540      2.80414         0.000000     -0.000000      0.000257
      0.00000      2.59080     12.86310         0.000000      0.000000     -0.000257
      0.00000      2.59080      7.83362        -0.000000      0.000000     -0.000000
      0.00000      2.59080      2.80414        -0.000000      0.000000      0.000257
 -----------------------------------------------------------------------------------
    total drift:                                0.000000     -0.000000     -0.000000
```

The levels, in eV, are:

```
on the mesh  k = 0.0000 0.0000 0.5000  highest filled 7.8829  lowest empty 8.1813
```

The gap is 8.1813 − 7.8829 = 0.2984 eV.

Step 5:

```
point 1
DAV:  14    -0.509724486480E+03    0.90187E-06   -0.16009E-06  2028   0.125E-02
   1 F= -.50972449E+03 E0= -.50972449E+03  d E =-.819605E-06
  in kB      -2.33517    -2.33517  -556.60314    -0.00000     0.00000    -0.00000
  largest force 129.3 meV/Å
point 2
DAV:  10    -0.509724503571E+03    0.41011E-06   -0.88839E-06  3728   0.194E-02
   1 F= -.50972450E+03 E0= -.50972450E+03  d E =-.795054E-07
  in kB      -5.59326    -5.59326  -560.38241    -0.00000     0.00000    -0.00000
  largest force 246.3 meV/Å
point 3
DAV:  10    -0.509726454053E+03   -0.30945E-07   -0.61096E-06  2568   0.121E-02
   1 F= -.50972645E+03 E0= -.50972645E+03  d E =-.351406E-06
  in kB      -4.77237    -4.77237  -558.13520    -0.00000     0.00000     0.00000
  largest force 25.5 meV/Å
point 4
DAV:   8    -0.509727089066E+03    0.54483E-06   -0.39003E-06  2392   0.172E-02
   1 F= -.50972709E+03 E0= -.50972709E+03  d E =-.143345E-06
  in kB      -5.99969    -5.99969  -559.65369    -0.00000     0.00000     0.00000
  largest force 14.2 meV/Å
point 5
DAV:   8    -0.509727203250E+03   -0.18907E-06   -0.69725E-07  1840   0.865E-03
   1 F= -.50972720E+03 E0= -.50972720E+03  d E =-.108750E-06
  in kB      -5.63650    -5.63650  -559.83092    -0.00000    -0.00000     0.00000
  largest force 7.4 meV/Å
```

The last point's cell, positions and forces are:

```
  volume of cell :      279.10
      direct lattice vectors                 reciprocal lattice vectors
     4.468930022 -0.000000029  0.000000000     0.223767210  0.129192057 -0.000000000
    -2.234464986  3.870206941  0.000000000     0.000000002  0.258384117 -0.000000000
     0.000000000  0.000000000 16.137254600    -0.000000000 -0.000000000  0.061968409

 POSITION                                       TOTAL-FORCE (eV/Angst)
 -----------------------------------------------------------------------------------
      0.72583      1.25718      1.54212        -0.000035     -0.000060     -0.000746
     -1.53309      2.65540     11.87163         0.000931     -0.001613      0.001153
      3.06052     -0.00000      6.71344         0.000154     -0.000000      0.002194
      1.53026      2.65049      9.42382         0.000077      0.000134     -0.002194
      1.53309      2.65540      4.26562        -0.000931     -0.001613     -0.001153
      1.50863      2.61303     14.59513         0.000035      0.000060      0.000746
      0.70137      1.21481     11.87163         0.000931      0.001613      0.001153
      0.70421      1.21972      6.71344        -0.000077     -0.000134      0.002194
      1.45167     -0.00000     14.59513        -0.000069      0.000000      0.000746
      1.40841     -0.00000      9.42382        -0.000154      0.000000     -0.002194
      1.40274     -0.00000      4.26562         0.001863     -0.000000     -0.001153
     -1.53026      2.65049      6.71344        -0.000077      0.000134      0.002194
     -1.50863      2.61303      1.54212        -0.000035      0.000060     -0.000746
      3.06619     -0.00000     11.87163        -0.001863      0.000000      0.001153
      3.01726     -0.00000      1.54212         0.000069     -0.000000     -0.000746
     -0.70421      1.21972      9.42382         0.000077     -0.000134     -0.002194
     -0.72583      1.25718     14.59513         0.000035     -0.000060      0.000746
     -0.70137      1.21481      4.26562        -0.000931      0.001613     -0.001153
      0.00000      0.00000      5.48967        -0.000000      0.000000     -0.007399
      0.00000      0.00000     10.64758        -0.000000      0.000000      0.007399
      0.00000      0.00000      0.00000        -0.000000      0.000000      0.000000
      2.23447      1.29007      8.06863         0.000000     -0.000000      0.000000
      2.23447      1.29007     13.23150        -0.000000     -0.000000      0.002819
      2.23447      1.29007      2.90576        -0.000000     -0.000000     -0.002819
      0.00000      2.58014     13.23150        -0.000000     -0.000000      0.002819
      0.00000      2.58014      8.06863        -0.000000      0.000000      0.000000
      0.00000      2.58014      2.90576        -0.000000     -0.000000     -0.002819
 -----------------------------------------------------------------------------------
    total drift:                               -0.000000     -0.000000     -0.000000
```

The levels, in eV, are:

```
on the mesh  k = 0.0000 0.0000 0.5000  highest filled 7.5853  lowest empty 7.7696
```

The gap is 7.7696 − 7.5853 = 0.1843 eV.

Step 6:

```
point 1
DAV:   5    -0.506619004173E+03   -0.10129E-06   -0.12063E-06  1848   0.129E-02
   1 F= -.50661900E+03 E0= -.50661805E+03  d E =-.190193E-02
  in kB      -2.79328    -2.79328  -618.38874    -0.00000     0.00000     0.00000
  largest force 261.5 meV/Å
point 2
DAV:  11    -0.506629000468E+03   -0.30173E-06   -0.18182E-06  2012   0.123E-02
   1 F= -.50662900E+03 E0= -.50662784E+03  d E =-.231999E-02
  in kB      -4.50754    -4.50754  -629.40135     0.00000    -0.00000    -0.00000
  largest force 207.2 meV/Å
point 3
DAV:  10    -0.506630859788E+03   -0.28169E-06   -0.16820E-06  1928   0.107E-02
   1 F= -.50663086E+03 E0= -.50662981E+03  d E =-.210178E-02
  in kB      -5.58262    -5.58262  -628.98306     0.00000     0.00000     0.00000
  largest force 93.7 meV/Å
point 4
DAV:   8    -0.506631588626E+03    0.31040E-06   -0.82313E-07  1928   0.971E-03
   1 F= -.50663159E+03 E0= -.50663048E+03  d E =-.221179E-02
  in kB      -5.67915    -5.67915  -629.08137     0.00000    -0.00000     0.00000
  largest force 17.9 meV/Å
point 5
DAV:   7    -0.506631713626E+03   -0.11819E-05   -0.18395E-06  2306   0.115E-02
   1 F= -.50663171E+03 E0= -.50663061E+03  d E =-.221587E-02
  in kB      -5.59324    -5.59324  -629.53985     0.00000     0.00000    -0.00000
  largest force 5.5 meV/Å
```

The last point's cell, positions and forces are:

```
  volume of cell :      286.16
      direct lattice vectors                 reciprocal lattice vectors
     4.458700532 -0.000000029  0.000000000     0.224280594  0.129488459 -0.000000000
    -2.229350241  3.861347943  0.000000000     0.000000002  0.258976922 -0.000000000
     0.000000000  0.000000000 16.621372200    -0.000000000 -0.000000000  0.060163504

 POSITION                                       TOTAL-FORCE (eV/Angst)
 -----------------------------------------------------------------------------------
      0.72606      1.25757      1.67367        -0.000419     -0.000726     -0.000500
     -1.52804      2.64665     12.20095        -0.000204      0.000353      0.001521
      3.05078     -0.00000      6.94115        -0.000230      0.000000      0.001060
      1.52539      2.64205      9.68022        -0.000115     -0.000199     -0.001060
      1.52804      2.64665      4.42042         0.000204      0.000353     -0.001521
      1.50329      2.60378     14.94770         0.000419      0.000726      0.000500
      0.70131      1.21470     12.20095        -0.000204     -0.000353      0.001521
      0.70396      1.21930      6.94115         0.000115      0.000199      0.001060
      1.45211     -0.00000     14.94770        -0.000839      0.000000      0.000500
      1.40793     -0.00000      9.68022         0.000230     -0.000000     -0.001060
      1.40261     -0.00000      4.42042        -0.000408      0.000000     -0.001521
     -1.52539      2.64205      6.94115         0.000115     -0.000199      0.001060
     -1.50329      2.60378      1.67367        -0.000419      0.000726     -0.000500
      3.05609     -0.00000     12.20095         0.000408     -0.000000      0.001521
      3.00659     -0.00000      1.67367         0.000839     -0.000000     -0.000500
     -0.70396      1.21930      9.68022        -0.000115      0.000199     -0.001060
     -0.72606      1.25757     14.94770         0.000419     -0.000726      0.000500
     -0.70131      1.21470      4.42042         0.000204     -0.000353     -0.001521
      0.00000      0.00000      5.67920        -0.000000     -0.000000     -0.005541
      0.00000      0.00000     10.94218        -0.000000     -0.000000      0.005541
      0.00000      0.00000      0.00000        -0.000000     -0.000000     -0.000000
      2.22935      1.28712      8.31069        -0.000000     -0.000000     -0.000000
      2.22935      1.28712     13.57884         0.000000     -0.000000      0.000674
      2.22935      1.28712      3.04253         0.000000     -0.000000     -0.000674
      0.00000      2.57423     13.57884        -0.000000     -0.000000      0.000674
      0.00000      2.57423      8.31069         0.000000     -0.000000     -0.000000
      0.00000      2.57423      3.04253        -0.000000      0.000000     -0.000674
 -----------------------------------------------------------------------------------
    total drift:                                0.000000     -0.000000     -0.000000
```

Its bands cross the Fermi level, so it has no gap.

Step 7:

```
point 1
DAV:  20    -0.502957210785E+03    0.86140E-07   -0.17072E-06  1810   0.113E-02
   1 F= -.50295721E+03 E0= -.50295591E+03  d E =-.260415E-02
  in kB     -33.62064   -33.62064  -748.94793     0.00000    -0.00000     0.00000
  largest force 717.0 meV/Å
point 2
DAV:  23    -0.503162460282E+03   -0.18840E-06   -0.12036E-07  1686   0.420E-03
   1 F= -.50316246E+03 E0= -.50315892E+03  d E =-.707525E-02
  in kB      -2.31687    -2.31687  -651.34208     0.00000     0.00000    -0.00000
  largest force 288.6 meV/Å
point 3
DAV:  26    -0.503238148289E+03    0.25707E-06   -0.43606E-07  1754   0.767E-03
   1 F= -.50323815E+03 E0= -.50323419E+03  d E =-.791693E-02
  in kB       2.92431     2.92431  -637.07947    -0.00000    -0.00000     0.00000
  largest force 121.8 meV/Å
point 4
DAV:  23    -0.503381744492E+03    0.65469E-07   -0.14453E-06  1744   0.732E-03
   1 F= -.50338174E+03 E0= -.50337539E+03  d E =-.127151E-01
  in kB       5.34010     5.34010  -584.35846    -0.00000     0.00000    -0.00000
  largest force 317.8 meV/Å
point 5
DAV:  26    -0.503442392296E+03    0.11651E-05   -0.40190E-07  1692   0.602E-03
   1 F= -.50344239E+03 E0= -.50343529E+03  d E =-.142043E-01
  in kB       5.71749     5.71749  -529.36842    -0.00000     0.00000    -0.00000
  largest force 377.3 meV/Å
point 6
DAV:  31    -0.503485390817E+03   -0.37458E-06   -0.77316E-07  1634   0.773E-03
   1 F= -.50348539E+03 E0= -.50348049E+03  d E =-.981039E-02
  in kB      -2.97810    -2.97810  -440.94249    -0.00000    -0.00000     0.00000
  largest force 553.0 meV/Å
point 7
DAV:  34    -0.503547695272E+03   -0.78453E-07   -0.73835E-06  2562   0.124E-02
   1 F= -.50354770E+03 E0= -.50354302E+03  d E =-.935330E-02
  in kB      -1.00371    -1.00371  -342.43941    -0.00000    -0.00000    -0.00000
  largest force 299.0 meV/Å
point 8
DAV:  40    -0.503491176027E+03   -0.41175E-06   -0.41327E-06  1874   0.819E-03
   1 F= -.50349118E+03 E0= -.50348385E+03  d E =-.146608E-01
  in kB       1.55031     1.55031  -262.99358    -0.00000     0.00000     0.00000
  largest force 469.2 meV/Å
point 9
DAV:  34    -0.503575644719E+03   -0.10212E-05   -0.12722E-06  1756   0.980E-03
   1 F= -.50357564E+03 E0= -.50357030E+03  d E =-.106854E-01
  in kB     -11.13981   -11.13981  -333.72548     0.00000     0.00000    -0.00000
  largest force 177.4 meV/Å
point 10
DAV:  19    -0.503584014470E+03    0.31854E-06   -0.53093E-07  1628   0.705E-03
   1 F= -.50358401E+03 E0= -.50357824E+03  d E =-.115528E-01
  in kB      -4.20389    -4.20389  -317.36134    -0.00000    -0.00000    -0.00000
  largest force 41.6 meV/Å
point 11
DAV:  12    -0.503583234487E+03   -0.15988E-06   -0.14913E-06  1792   0.118E-02
   1 F= -.50358323E+03 E0= -.50357767E+03  d E =-.111301E-01
  in kB      -4.98011    -4.98011  -323.07413    -0.00000    -0.00000     0.00000
  largest force 14.6 meV/Å
```

The last point's cell, positions and forces are:

```
  volume of cell :      304.42
      direct lattice vectors                 reciprocal lattice vectors
     4.531266834 -0.000000029  0.000000000     0.220688836  0.127414757 -0.000000000
    -2.265633392  3.924192204  0.000000000     0.000000002  0.254829517 -0.000000000
     0.000000000  0.000000000 17.120013400    -0.000000000 -0.000000000  0.058411169

 POSITION                                       TOTAL-FORCE (eV/Angst)
 -----------------------------------------------------------------------------------
      0.74701      1.29386      2.44385        -0.001704     -0.002952      0.000629
     -1.56235      2.70607     12.12039         0.005870     -0.010167     -0.003046
      3.11350     -0.00000      7.26276        -0.007379      0.000000      0.009251
      1.55675      2.69637      9.85725        -0.003690     -0.006391     -0.009251
      1.56235      2.70607      4.99963        -0.005870     -0.010167      0.003046
      1.51863      2.63034     14.67616         0.001704      0.002952     -0.000629
      0.70328      1.21812     12.12039         0.005870      0.010167     -0.003046
      0.70888      1.22782      7.26276         0.003690      0.006391      0.009251
      1.49402     -0.00000     14.67616        -0.003408      0.000000     -0.000629
      1.41777     -0.00000      9.85725         0.007379     -0.000000     -0.009251
      1.40656     -0.00000      4.99963         0.011740     -0.000000      0.003046
     -1.55675      2.69637      7.26276         0.003690     -0.006391      0.009251
     -1.51863      2.63034      2.44385        -0.001704      0.002952      0.000629
      3.12470     -0.00000     12.12039        -0.011740      0.000000     -0.003046
      3.03725     -0.00000      2.44385         0.003408     -0.000000      0.000629
     -0.70888      1.22782      9.85725        -0.003690      0.006391     -0.009251
     -0.74701      1.29386     14.67616         0.001704     -0.002952     -0.000629
     -0.70328      1.21812      4.99963        -0.005870      0.010167      0.003046
      0.00000      0.00000      6.12297        -0.000000     -0.000000      0.014638
      0.00000      0.00000     10.99704        -0.000000     -0.000000     -0.014638
      0.00000      0.00000      0.00000        -0.000000     -0.000000     -0.000000
      2.26563      1.30806      8.56001        -0.000000     -0.000000     -0.000000
      2.26563      1.30806     13.43268        -0.000000     -0.000000     -0.007115
      2.26563      1.30806      3.68734        -0.000000     -0.000000      0.007115
      0.00000      2.61613     13.43268        -0.000000     -0.000000     -0.007115
      0.00000      2.61613      8.56001        -0.000000     -0.000000     -0.000000
      0.00000      2.61613      3.68734        -0.000000     -0.000000      0.007115
 -----------------------------------------------------------------------------------
    total drift:                               -0.000000     -0.000000     -0.000000
```

Its bands cross the Fermi level, so it has no gap.

The table follows the longest of each kind of bond that the unstrained crystal has, which are the contacts within 1.2 times an atom's nearest distance and under 1 Å longer than the sum of the covalent radii, or else under 1.1 times that sum, counting only a cation's distances to anions. Together, the steps are:

| strain (%) | stress (GPa) | energy (meV/atom) | volume (Å³/atom) | space group | gap on the mesh (eV) | longest Re–O (Å) | longest Si–O (Å) | longest Ti–O (Å) |
| --- | --- | --- | --- | --- | --- | --- | --- | --- |
| 0.00 | -0.012 | 0.00 | 9.516 | P-31m | 0.188 | 2.011 | 1.763 | 1.934 |
| 3.00 | 10.947 | 9.55 | 9.633 | P-31m | 0.209 | 2.018 | 1.777 | 1.956 |
| 6.09 | 22.406 | 39.39 | 9.770 | P-31m | 0.241 | 2.025 | 1.793 | 1.983 |
| 9.27 | 34.067 | 90.83 | 9.932 | P-31m | 0.275 | 2.033 | 1.814 | 2.018 |
| 12.55 | 45.301 | 164.38 | 10.119 | P-31m | 0.298 | 2.042 | 1.839 | 2.061 |
| 15.93 | 55.409 | 259.65 | 10.337 | P-31m | 0.184 | 2.051 | 1.866 | 2.118 |
| 19.41 | 62.394 | 374.34 | 10.599 | P-31m | none | 2.059 | 1.891 | 2.216 |
| 22.99 | 31.781 | 487.41 | 11.275 | P-31m | none | 2.042 | 1.819 | 2.864 |

In the relaxed steps the other five stresses stay within 0.050 GPa of the unstrained cell's. The first step's rise in stress over its strain is 365.3 GPa, where the elastic tensor, calculated separately, gives 356.9 for a very small one. The work of a step is the mean of stress times volume at its two ends, times its logarithmic strain, summed over the components. Up to step 6 that comes to 373.5 meV per atom, against a rise in energy of 374.3.

The highest stress is 62.39 GPa, at step 6, so the peak lies at a strain between 15.9 and 23.0%. If the curve bends downwards, no step rises by more than the one before it, so the peak is at most 2 × 62.394 − 55.409 = 69.38 GPa. The strength is then 62.39 to 69.38 GPa. At step 7 the bond that has stretched most in proportion, which need not be the longest, is Ti–O, from 1.93 Å at rest to 2.86.

### The pull along [0 1 0]

In Cartesian axes the pull is along (-0.50, 0.87, 0.00). Each step adds a strain of 3% to the last cell. At step 5 the stress fell when the relaxation started from the guess, so that run is set aside, and from that step on the listings are of runs without one.

Step 1:

```
point 1
DAV:  14    -0.516453323364E+03   -0.99802E-06   -0.11937E-05  5744   0.405E-02
   1 F= -.51645332E+03 E0= -.51645320E+03  d E =-.243081E-03
  in kB     -28.27193   -85.41473     4.23994    49.48712     1.04107    -0.60104
  largest force 134.3 meV/Å
point 2
DAV:  11    -0.516456832958E+03    0.23106E-06   -0.99859E-07  3086   0.106E-02
   1 F= -.51645683E+03 E0= -.51645676E+03  d E =-.144831E-03
  in kB     -34.90338   -92.85700    -6.25001    50.18930    -0.43894     0.25344
  largest force 50.1 meV/Å
point 3
DAV:   6    -0.516457059421E+03   -0.50895E-06   -0.37036E-06  4600   0.177E-02
   1 F= -.51645706E+03 E0= -.51645698E+03  d E =-.156356E-03
  in kB     -35.04502   -92.54707    -6.10798    49.79823    -0.00727     0.00422
  largest force 5.5 meV/Å
```

The last point's cell, positions and forces are:

```
  volume of cell :      260.14
      direct lattice vectors                 reciprocal lattice vectors
     4.630659249 -0.071819505  0.007401500     0.217903176  0.125806455  0.000000002
    -2.377527079  4.117997770 -0.014802949     0.003799287  0.245032359  0.000661962
     0.021663759 -0.037522912 13.765179353    -0.000113080  0.000195860  0.072647786

 POSITION                                       TOTAL-FORCE (eV/Angst)
 -----------------------------------------------------------------------------------
      0.72840      1.34091      1.19001         0.000699     -0.000392     -0.001014
     -1.63638      2.83429     10.12583        -0.001285      0.002225     -0.001796
      3.19555     -0.06014      5.68024         0.000155     -0.000987      0.000947
      1.56736      2.75997      8.08494        -0.000777      0.000628     -0.000947
      1.56310      2.79361      3.62579        -0.000093      0.002241      0.002619
      1.54639      2.66775     12.56776        -0.000699      0.000392      0.001014
      0.71169      1.21505     10.13199         0.000093     -0.002241     -0.002619
      0.70744      1.24869      5.67283         0.000777     -0.000628      0.000947
     -0.83040      4.04084     12.56036         0.000010      0.000801      0.001014
     -0.92075      4.06879      8.07754        -0.000155      0.000987     -0.000947
      1.42977     -0.02870      3.63319        -0.001894      0.001200      0.002619
     -1.64016      2.84083      5.66734        -0.000963      0.001668      0.002807
     -1.60923      2.78727      1.18198        -0.001043      0.001806      0.000384
      0.84502      4.03736     10.12459         0.001894     -0.001200     -0.002619
      3.10520     -0.03218      1.19742        -0.000010     -0.000801     -0.001014
     -0.71571      1.23964      8.08304         0.000963     -0.001668     -0.002807
     -0.74663      1.29321     12.56839         0.001043     -0.001806     -0.000384
     -0.71949      1.24618      3.62455         0.001285     -0.002225      0.001796
      0.00474     -0.00820      4.65727         0.000166     -0.000288     -0.003998
     -2.36060      4.08868      9.09311        -0.000166      0.000288      0.003998
      0.00000      0.00000      0.00000        -0.000000     -0.000000      0.000000
      2.31039      1.30889      6.88259        -0.004718     -0.002724     -0.000000
      2.32085      1.28953     11.33387        -0.001356     -0.000705     -0.001185
      2.29886      1.32762      2.43131        -0.001288     -0.000822      0.001185
     -0.02406      2.68103     11.32647         0.001288      0.000822     -0.001185
     -0.03560      2.69977      6.87519         0.004718      0.002724      0.000000
     -0.04605      2.71912      2.42391         0.001356      0.000705      0.001185
 -----------------------------------------------------------------------------------
    total drift:                               -0.000000     -0.000000      0.000000
```

The levels, in eV, are:

```
on the mesh  k = 0.0000 0.0000 0.5000  highest filled 9.2757  lowest empty 9.3483
```

The gap is 9.3483 − 9.2757 = 0.0726 eV.

Step 2:

```
point 1
DAV:  32    -0.515639348152E+03    0.54791E-06   -0.35129E-06  4018   0.121E-02
   1 F= -.51563935E+03 E0= -.51563918E+03  d E =-.333574E-03
  in kB     -51.91007  -155.04688     6.64173    89.31910     3.80090    -2.19439
  largest force 346.2 meV/Å
point 2
DAV:  10    -0.515650694796E+03    0.21787E-06   -0.18003E-06  4056   0.125E-02
   1 F= -.51565069E+03 E0= -.51565039E+03  d E =-.601522E-03
  in kB     -60.57246  -169.82803    -8.49245    94.61810    -1.76856     1.02113
  largest force 224.1 meV/Å
point 3
DAV:   9    -0.515655373324E+03    0.54543E-06   -0.28805E-06  3996   0.137E-02
   1 F= -.51565537E+03 E0= -.51565512E+03  d E =-.500035E-03
  in kB     -60.10770  -166.98712    -6.38430    92.56029    -0.12823     0.07409
  largest force 10.2 meV/Å
point 4
DAV:   5    -0.515655396361E+03   -0.13333E-05   -0.30089E-06  4040   0.193E-02
   1 F= -.51565540E+03 E0= -.51565515E+03  d E =-.490982E-03
  in kB     -59.74393  -166.64105    -6.02891    92.57562    -0.04580     0.02650
  largest force 3.9 meV/Å
```

The last point's cell, positions and forces are:

```
  volume of cell :      263.26
      direct lattice vectors                 reciprocal lattice vectors
     4.649497104 -0.143319545  0.016193503     0.218974033  0.126424715  0.000000001
    -2.448866866  4.241561896 -0.032386983     0.007394287  0.240042154  0.001421244
     0.047302625 -0.081930630 13.591635478    -0.000243273  0.000421361  0.073578050

 POSITION                                       TOTAL-FORCE (eV/Angst)
 -----------------------------------------------------------------------------------
      0.70512      1.37389      1.17097        -0.000139     -0.000679     -0.000915
     -1.67223      2.89639      9.99325         0.000828     -0.001434      0.001608
      3.21387     -0.12524      5.61692        -0.000203     -0.000099     -0.000468
      1.54578      2.76398      7.97472        -0.000188     -0.000126      0.000468
      1.52913      2.82110      3.56684         0.000385     -0.000121     -0.001938
      1.54282      2.64242     12.40447         0.000139      0.000679      0.000915
      0.71880      1.19521     10.00860        -0.000385      0.000121      0.001938
      0.70215      1.25233      5.60073         0.000188      0.000126     -0.000468
     -0.85918      4.08334     12.38827        -0.000657      0.000219      0.000915
     -0.96594      4.14155      7.95852         0.000203      0.000099      0.000468
      1.44179     -0.05703      3.58304        -0.000087     -0.000394     -0.001938
     -1.68750      2.92283      5.58836         0.001003     -0.001738     -0.001341
     -1.66509      2.88403      1.15327         0.000935     -0.001620     -0.000964
      0.80614      4.07335      9.99241         0.000087      0.000394      0.001938
      3.10712     -0.06702      1.18717         0.000657     -0.000219     -0.000915
     -0.71407      1.23680      7.97088        -0.001003      0.001738      0.001341
     -0.73647      1.27561     12.40598        -0.000935      0.001620      0.000964
     -0.72934      1.26325      3.56600        -0.000828      0.001434     -0.001608
      0.01055     -0.01827      4.59518        -0.000064      0.000112      0.003861
     -2.41211      4.17790      8.96407         0.000064     -0.000112     -0.003861
      0.00000      0.00000      0.00000         0.000000      0.000000     -0.000000
      2.31917      1.28435      6.79582         0.000886      0.000512      0.000000
      2.34191      1.24441     11.19363        -0.002498     -0.001380     -0.000222
      2.29594      1.32402      2.39800        -0.002445     -0.001474      0.000222
     -0.04801      2.69230     11.17744         0.002445      0.001474     -0.000222
     -0.07124      2.73196      6.77962        -0.000886     -0.000512     -0.000000
     -0.09397      2.77191      2.38181         0.002498      0.001380      0.000222
 -----------------------------------------------------------------------------------
    total drift:                               -0.000000      0.000000      0.000000
```

The levels, in eV, are:

```
on the mesh  k = 0.0000 0.0000 0.5000  highest filled 9.1340  lowest empty 9.1748
```

The gap is 9.1748 − 9.1340 = 0.0408 eV.

Step 3:

```
point 1
DAV:  18    -0.514335078780E+03   -0.31396E-08   -0.10530E-05  6780   0.209E-02
   1 F= -.51433508E+03 E0= -.51433488E+03  d E =-.402485E-03
  in kB     -65.91556  -202.36887    13.55931   118.17202     7.28716    -4.20715
  largest force 634.2 meV/Å
point 2
DAV:  13    -0.514269744838E+03   -0.12952E-05   -0.20030E-06  3502   0.113E-02
   1 F= -.51426974E+03 E0= -.51426951E+03  d E =-.479310E-03
  in kB     -86.30873  -247.80517   -19.50586   139.86002    -7.17989     4.14536
  largest force 1031.3 meV/Å
point 3
DAV:  12    -0.514399105412E+03    0.70158E-06   -0.71739E-06  5292   0.130E-02
   1 F= -.51439911E+03 E0= -.51439901E+03  d E =-.184557E-03
  in kB     -79.11829  -222.06863     2.51760   123.79862     2.84830    -1.64438
  largest force 96.9 meV/Å
point 4
DAV:   9    -0.514404501408E+03   -0.65632E-06   -0.66792E-06  5136   0.147E-02
   1 F= -.51440450E+03 E0= -.51440426E+03  d E =-.482101E-03
  in kB     -79.26760  -227.00813    -6.25674   127.94705    -0.31004     0.17908
  largest force 107.3 meV/Å
point 5
DAV:   9    -0.514404938639E+03    0.38897E-06   -0.29983E-06  3710   0.127E-02
   1 F= -.51440494E+03 E0= -.51440474E+03  d E =-.393498E-03
  in kB     -79.70280  -227.49013    -6.90404   127.98758    -0.62195     0.35916
  largest force 58.7 meV/Å
point 6
DAV:   6    -0.514405217272E+03   -0.82280E-07   -0.19024E-06  3726   0.171E-02
   1 F= -.51440522E+03 E0= -.51440502E+03  d E =-.404444E-03
  in kB     -79.71296  -226.96336    -5.77922   127.52259    -0.31512     0.18201
  largest force 2.3 meV/Å
```

The last point's cell, positions and forces are:

```
  volume of cell :      266.30
      direct lattice vectors                 reciprocal lattice vectors
     4.673648704 -0.214243613  0.026705547     0.219782389  0.126891420  0.000000000
    -2.522364723  4.368863904 -0.053411090     0.010765680  0.235136138  0.002299424
     0.077700651 -0.134581493 13.398340679    -0.000395154  0.000684426  0.074645274

 POSITION                                       TOTAL-FORCE (eV/Angst)
 -----------------------------------------------------------------------------------
      0.68521      1.40584      1.15084        -0.000832     -0.000167     -0.002102
     -1.70368      2.95086      9.84253        -0.000001      0.000001     -0.000003
      3.23847     -0.19627      5.54704        -0.000482      0.000194     -0.001105
      1.52696      2.76816      7.85130        -0.000073     -0.000514      0.001105
      1.49677      2.85071      3.49777         0.000172      0.000697      0.001760
      1.54378      2.61419     12.22080         0.000832      0.000167      0.002102
      0.73222      1.16933      9.87386        -0.000172     -0.000697     -0.001760
      0.70203      1.25188      5.52033         0.000073      0.000514     -0.001105
     -0.88456      4.12477     12.19409        -0.000560     -0.000637      0.002102
     -1.00949      4.21631      7.82460         0.000482     -0.000194      0.001105
      1.45648     -0.08513      3.52448        -0.000690      0.000199      0.001760
     -1.73102      2.99822      5.49625         0.000333     -0.000576     -0.001699
     -1.71898      2.97736      1.11757        -0.000543      0.000940      0.000010
      0.77250      4.10517      9.84716         0.000690     -0.000199     -0.001760
      3.11355     -0.10473      1.17754         0.000560      0.000637     -0.002102
     -0.71364      1.23606      7.84868        -0.000333      0.000576      0.001699
     -0.72568      1.25692     12.22736         0.000543     -0.000940     -0.000010
     -0.74098      1.28342      3.50240         0.000001     -0.000001      0.000003
      0.01760     -0.03049      4.52583        -0.000099      0.000172     -0.000455
     -2.46227      4.26477      8.81910         0.000099     -0.000172      0.000455
      0.00000      0.00000      0.00000         0.000000      0.000000      0.000000
      2.33604      1.25899      6.69917        -0.001463     -0.000845     -0.000000
      2.37314      1.19729     11.03850        -0.000907     -0.000762      0.000740
      2.30115      1.32197      2.35984        -0.001113     -0.000404     -0.000740
     -0.07217      2.69807     11.01179         0.001113      0.000404      0.000740
     -0.10706      2.76104      6.67246         0.001463      0.000845      0.000000
     -0.14415      2.82275      2.33314         0.000907      0.000762     -0.000740
 -----------------------------------------------------------------------------------
    total drift:                                0.000000     -0.000000      0.000000
```

The levels, in eV, are:

```
on the mesh  k = 0.0000 0.0000 0.0000  highest filled 8.9570  lowest empty 9.0001
```

The gap is 9.0001 − 8.9570 = 0.0431 eV.

Step 4:

```
point 1
DAV:  17    -0.512682397497E+03    0.28365E-06   -0.98113E-07  3208   0.116E-02
   1 F= -.51268240E+03 E0= -.51268042E+03  d E =-.394646E-02
  in kB     -70.63788  -208.46579     9.63030   119.36247     4.08493    -2.35832
  largest force 551.6 meV/Å
point 2
DAV:  12    -0.512768772221E+03   -0.32896E-06   -0.37514E-06  4376   0.139E-02
   1 F= -.51276877E+03 E0= -.51276849E+03  d E =-.555837E-03
  in kB     -88.95077  -260.82533    -9.41670   148.84774    -1.49303     0.86208
  largest force 461.1 meV/Å
point 3
DAV:  10    -0.512790147587E+03   -0.39847E-06   -0.12096E-05  6358   0.294E-02
   1 F= -.51279015E+03 E0= -.51278971E+03  d E =-.874920E-03
  in kB     -92.28248  -270.71793   -13.11054   154.52964    -1.74474     1.00739
  largest force 182.9 meV/Å
point 4
DAV:  11    -0.512796875991E+03    0.12061E-05   -0.24489E-06  3400   0.135E-02
   1 F= -.51279688E+03 E0= -.51279639E+03  d E =-.967017E-03
  in kB     -90.61554  -259.91515    -2.60349   146.61777     0.55449    -0.32005
  largest force 150.9 meV/Å
point 5
DAV:   9    -0.512800326739E+03   -0.16938E-06   -0.70941E-06  5052   0.148E-02
   1 F= -.51280033E+03 E0= -.51279981E+03  d E =-.103411E-02
  in kB     -92.71830  -266.57459    -5.34957   150.56396    -0.53364     0.30818
  largest force 42.3 meV/Å
point 6
DAV:   7    -0.512800513188E+03    0.10160E-05   -0.14396E-06  3236   0.158E-02
   1 F= -.51280051E+03 E0= -.51280000E+03  d E =-.102356E-02
  in kB     -93.08463  -266.79458    -6.21244   150.43723    -0.48558     0.28043
  largest force 6.1 meV/Å
```

The last point's cell, positions and forces are:

```
  volume of cell :      269.00
      direct lattice vectors                 reciprocal lattice vectors
     4.701375493 -0.285697505  0.040918907     0.220437756  0.127269798 -0.000000002
    -2.598109056  4.500056872 -0.081837880     0.013967979  0.230346346  0.003437586
     0.117687110 -0.203839833 13.180734541    -0.000597612  0.001035095  0.075889650

 POSITION                                       TOTAL-FORCE (eV/Angst)
 -----------------------------------------------------------------------------------
      0.66865      1.43625      1.13078         0.003173      0.000426      0.002268
     -1.72705      2.99134      9.66168        -0.000491      0.000850      0.000697
      3.27076     -0.27893      5.47188         0.001657      0.000356     -0.001111
      1.51150      2.76818      7.70885         0.001136      0.001257      0.001111
      1.46406      2.87921      3.41398         0.000117      0.000027     -0.000586
      1.55230      2.57427     12.00903        -0.003173     -0.000426     -0.002268
      0.75689      1.13130      9.72584        -0.000117     -0.000027      0.000586
      0.70945      1.24234      5.43096        -0.001136     -0.001257     -0.001111
     -0.90226      4.15716     11.96812         0.001956      0.002535     -0.002268
     -1.04980      4.28945      7.66793        -0.001657     -0.000356      0.001111
      1.47587     -0.11400      3.45490        -0.000082     -0.000088     -0.000586
     -1.76671      3.06003      5.38374         0.000300     -0.000520     -0.000136
     -1.76875      3.06357      1.06971        -0.001017      0.001762     -0.001346
      0.74508      4.12452      9.68492         0.000082      0.000088      0.000586
      3.12322     -0.14664      1.17170        -0.001956     -0.002535      0.002268
     -0.71371      1.23618      7.71515        -0.000300      0.000520      0.000136
     -0.71167      1.23265     12.02919         0.001017     -0.001762      0.001346
     -0.75337      1.30488      3.43722         0.000491     -0.000850     -0.000697
      0.02683     -0.04647      4.44586         0.000653     -0.001132     -0.003196
     -2.50725      4.34268      8.65303        -0.000653      0.001132      0.003196
      0.00000      0.00000      0.00000        -0.000000      0.000000     -0.000000
      2.36392      1.22892      6.59037        -0.001435     -0.000828      0.000000
      2.42133      1.14509     10.86457         0.000633     -0.004611     -0.003930
      2.32003      1.32055      2.31617        -0.003676      0.002854      0.003930
     -0.09908      2.68997     10.82365         0.003676     -0.002854     -0.003930
     -0.14297      2.78160      6.54945         0.001435      0.000828     -0.000000
     -0.20038      2.86543      2.27525        -0.000633      0.004611      0.003930
 -----------------------------------------------------------------------------------
    total drift:                               -0.000000      0.000000     -0.000000
```

Its bands cross the Fermi level, so it has no gap.

Step 5:

```
point 1
DAV:  17    -0.510786964979E+03   -0.50008E-06   -0.84367E-06  6156   0.146E-02
   1 F= -.51078696E+03 E0= -.51078560E+03  d E =-.273094E-02
  in kB    -152.56707  -352.11170   -76.41891   172.81073   -13.43365     7.75600
  largest force 689.9 meV/Å
point 2
DAV:  18    -0.511145616302E+03   -0.12961E-06   -0.17898E-06  3232   0.784E-03
   1 F= -.51114562E+03 E0= -.51114412E+03  d E =-.300175E-02
  in kB    -103.59275  -275.81952   -44.92598   149.15276    -9.93077     5.73364
  largest force 667.1 meV/Å
point 3
DAV:  17    -0.511157214320E+03   -0.12210E-05   -0.18288E-06  3426   0.128E-02
   1 F= -.51115721E+03 E0= -.51115420E+03  d E =-.603256E-02
  in kB     -21.96905  -194.23795   -22.68951   149.18925    -2.61214     1.50823
  largest force 2113.5 meV/Å
point 4
DAV:  33    -0.511231945160E+03   -0.10545E-06   -0.87050E-07  2800   0.861E-03
   1 F= -.51123195E+03 E0= -.51123005E+03  d E =-.379403E-02
  in kB     -88.64693  -252.88581   -37.42546   142.23505    -9.73516     5.62071
  largest force 350.3 meV/Å
point 5
DAV:  14    -0.511306845708E+03    0.33978E-06   -0.16922E-06  3190   0.123E-02
   1 F= -.51130685E+03 E0= -.51130449E+03  d E =-.471414E-02
  in kB     -70.62859  -226.64229   -28.93302   135.11184    -6.56078     3.78798
  largest force 168.1 meV/Å
point 6
DAV:  14    -0.511365705176E+03   -0.59393E-06   -0.24868E-06  3404   0.159E-02
   1 F= -.51136571E+03 E0= -.51136344E+03  d E =-.452655E-02
  in kB     -64.65433  -205.10203   -12.83664   121.63128    -0.01470     0.00860
  largest force 286.9 meV/Å
point 7
DAV:  13    -0.511370560985E+03   -0.35902E-06   -0.15006E-06  3152   0.124E-02
   1 F= -.51137056E+03 E0= -.51136774E+03  d E =-.564015E-02
  in kB     -74.41441  -197.17724     1.50967   106.31574     0.02597    -0.01488
  largest force 453.9 meV/Å
point 8
DAV:  16    -0.511380689910E+03   -0.24025E-06   -0.93218E-07  2954   0.113E-02
   1 F= -.51138069E+03 E0= -.51137850E+03  d E =-.437551E-02
  in kB     -69.16046  -194.95897    -1.81626   108.94471     1.02722    -0.59295
  largest force 140.1 meV/Å
point 9
DAV:  12    -0.511382596342E+03    0.31085E-06   -0.14002E-06  3172   0.917E-03
   1 F= -.51138260E+03 E0= -.51138056E+03  d E =-.408189E-02
  in kB     -69.81126  -198.15097    -6.40237   111.14545     2.11043    -1.21834
  largest force 42.7 meV/Å
point 10
DAV:   9    -0.511383719520E+03    0.15773E-06   -0.40208E-06  3722   0.191E-02
   1 F= -.51138372E+03 E0= -.51138173E+03  d E =-.396976E-02
  in kB     -68.51202  -195.76286    -6.06872   110.20247     0.65009    -0.37521
  largest force 31.9 meV/Å
point 11
DAV:   9    -0.511384070780E+03    0.93463E-06   -0.70894E-06  5066   0.182E-02
   1 F= -.51138407E+03 E0= -.51138215E+03  d E =-.383576E-02
  in kB     -68.92212  -194.02054    -5.24148   108.33841     1.57911    -0.91158
  largest force 14.8 meV/Å
```

The last point's cell, positions and forces are:

```
  volume of cell :      269.98
      direct lattice vectors                 reciprocal lattice vectors
     4.756909711 -0.344341062  0.079626453     0.219389451  0.126664561 -0.000000003
    -2.676663024  4.636116274 -0.159252988     0.016199342  0.225271033  0.006420740
     0.219567179 -0.380301239 12.788870188    -0.001164248  0.002016537  0.078272944

 POSITION                                       TOTAL-FORCE (eV/Angst)
 -----------------------------------------------------------------------------------
      0.68166      1.46484      1.11875         0.000209      0.002117      0.002728
     -1.68563      2.91960      9.28934        -0.001064      0.001842      0.004018
      0.66562      4.23923      5.22256         0.002417     -0.001390     -0.002449
      1.54700      2.71264      7.40705         0.000005      0.002788      0.002449
      1.43878      2.92977      3.23754         0.000028     -0.003261     -0.002896
      1.61815      2.44663     11.59050        -0.000209     -0.002117     -0.002728
      0.86103      0.98171      9.47171        -0.000028      0.003261      0.002896
      0.75282      1.19883      5.30219        -0.000005     -0.002788     -0.002449
     -0.84768      4.11373     11.51087         0.001938     -0.000878     -0.002728
      1.63419     -0.32776      7.48668        -0.002417      0.001390      0.002449
      1.50027     -0.12548      3.31716         0.002810     -0.001655     -0.002896
     -1.73319      3.00198      5.12142        -0.004802      0.008317      0.000585
     -1.80681      3.12949      0.93750         0.000041     -0.000072     -0.002505
      0.79955      4.03695      9.39208        -0.002810      0.001655      0.002896
      3.14749     -0.20226      1.19837        -0.001938      0.000878      0.002728
     -0.72390      1.25384      7.50820         0.004802     -0.008317     -0.000585
     -0.65028      1.12632     11.69211        -0.000041      0.000072      0.002505
     -0.77146      1.33621      3.34028         0.001064     -0.001842     -0.004018
      0.00558     -0.00967      4.24728        -0.003029      0.005246      0.001397
     -2.46268      4.26548      8.38234         0.003029     -0.005246     -0.001397
      0.00000      0.00000      0.00000         0.000000     -0.000000      0.000000
      2.50382      1.19205      6.39444         0.012850      0.007419     -0.000000
      2.58724      1.01723     10.55588         0.003732      0.006006      0.000847
      2.39414      1.35170      2.23299         0.007067      0.000229     -0.000847
     -0.09433      2.55977     10.47626        -0.007067     -0.000229      0.000847
     -0.20400      2.71943      6.31481        -0.012850     -0.007419      0.000000
     -0.28743      2.89424      2.15336        -0.003732     -0.006006     -0.000847
 -----------------------------------------------------------------------------------
    total drift:                                0.000000      0.000000     -0.000000
```

Its bands cross the Fermi level, so it has no gap.

The table follows the longest of each kind of bond that the unstrained crystal has, which are the contacts within 1.2 times an atom's nearest distance and under 1 Å longer than the sum of the covalent radii, or else under 1.1 times that sum, counting only a cation's distances to anions. Together, the steps are:

| strain (%) | stress (GPa) | energy (meV/atom) | volume (Å³/atom) | space group | gap on the mesh (eV) | longest Re–O (Å) | longest Si–O (Å) | longest Ti–O (Å) |
| --- | --- | --- | --- | --- | --- | --- | --- | --- |
| 0.00 | 0.003 | 0.00 | 9.516 | P-31m | 0.188 | 2.011 | 1.763 | 1.934 |
| 3.00 | 11.514 | 10.40 | 9.635 | C2/m | 0.073 | 2.029 | 1.788 | 1.948 |
| 6.09 | 21.400 | 40.09 | 9.750 | C2/m | 0.041 | 2.048 | 1.818 | 1.965 |
| 9.27 | 29.457 | 86.39 | 9.863 | C2/m | 0.043 | 2.069 | 1.856 | 1.988 |
| 12.56 | 34.769 | 145.84 | 9.963 | C2/m | none | 2.090 | 1.905 | 2.019 |
| 15.96 | 25.063 | 198.35 | 9.999 | C2/m | none | 2.101 | 2.142 | 2.057 |

In the relaxed steps the other five stresses stay within 0.158 GPa of the unstrained cell's. The first step's rise in stress over its strain is 383.7 GPa, where the elastic tensor, calculated separately, gives 413.2 for a very small one. The work of a step is the mean of stress times volume at its two ends, times its logarithmic strain, summed over the components. Up to step 4 that comes to 144.3 meV per atom, against a rise in energy of 145.8.

The highest stress is 34.77 GPa, at step 4, so the peak lies at a strain between 9.3 and 16.0%. If the curve bends downwards, no step rises by more than the one before it, so the peak is at most 2 × 34.769 − 29.457 = 40.08 GPa. The strength is then 34.77 to 40.08 GPa. At step 5 the bond that has stretched most in proportion, which need not be the longest, is Si–O, from 1.76 Å at rest to 2.14.

### The shear on (0 0 −1) along [0 1 0]

In Cartesian axes the plane's normal is (0.00, 0.00, -1.00), and the side that it faces slides along (-0.50, 0.87, 0.00). Each step adds a strain of 4% to the last cell. Step 4, where the stress falls, started without a guess.

Step 1:

```
point 1
DAV:  34    -0.516436297860E+03   -0.26321E-06   -0.31488E-06  3754   0.101E-02
   1 F= -.51643630E+03 E0= -.51643630E+03  d E =-.696807E-07
  in kB      -5.42557    -7.85945    -5.63510     2.10780    78.95663   -45.58560
  largest force 79.2 meV/Å
point 2
DAV:   8    -0.516437717114E+03   -0.11092E-05   -0.63216E-06  5544   0.216E-02
   1 F= -.51643772E+03 E0= -.51643772E+03  d E =-.480122E-07
  in kB      -6.48122    -5.73435    -6.43330    -0.64681    80.00060   -46.18833
  largest force 24.7 meV/Å
point 3
DAV:   5    -0.516437783145E+03    0.75764E-06   -0.82770E-06  5546   0.288E-02
   1 F= -.51643778E+03 E0= -.51643778E+03  d E =-.390116E-07
  in kB      -6.25991    -6.22961    -6.10059    -0.02624    79.74062   -46.03824
  largest force 2.7 meV/Å
```

The last point's cell, positions and forces are:

```
  volume of cell :      257.31
      direct lattice vectors                 reciprocal lattice vectors
     4.606199128 -0.015859834 -0.000000004     0.217531165  0.125591680 -0.000000000
    -2.316834661  4.012875255  0.000000000     0.000859735  0.249694247  0.008646765
     0.279434186 -0.483994167 13.948606704     0.000000000  0.000000000  0.071691748

 POSITION                                       TOTAL-FORCE (eV/Angst)
 -----------------------------------------------------------------------------------
      0.80629      1.23458      1.21065         0.000489      0.000404      0.000400
     -1.40003      2.42493     10.26678        -0.000780      0.001352     -0.001016
      0.98020      3.78100      5.74871        -0.000285     -0.000316      0.000509
      1.72715      2.48726      8.19990        -0.000416     -0.000089     -0.000509
      1.65132      2.63983      3.68768        -0.000306     -0.000239      0.000504
      1.76251      2.27844     12.73796        -0.000489     -0.000404     -0.000400
      0.91748      0.87319     10.26093         0.000306      0.000239     -0.000504
      0.84165      1.02576      5.74871         0.000416      0.000089      0.000509
      1.75176     -0.40301     12.73796         0.000594      0.000222     -0.000400
      1.58860     -0.26798      8.19990         0.000285      0.000316     -0.000509
      1.49438     -0.12603      3.68768         0.000360      0.000145      0.000504
     -1.47408      2.55318      5.75454         0.000086     -0.000149      0.000764
     -1.52378      2.63926      1.21767         0.000561     -0.000972      0.002208
      1.07442      3.63905     10.26093        -0.000360     -0.000145     -0.000504
      0.81704      3.91603      1.21065        -0.000594     -0.000222      0.000400
     -0.56332      0.97571      8.19407        -0.000086      0.000149     -0.000764
     -0.51362      0.88962     12.73094        -0.000561      0.000972     -0.002208
     -0.63737      1.10395      3.68183         0.000780     -0.001352      0.001016
     -2.21857      3.84267      4.72168         0.000047     -0.000082     -0.002740
      0.18117     -0.31379      9.22693        -0.000047      0.000082      0.002740
      0.00000      0.00000      0.00000        -0.000000     -0.000000     -0.000000
      2.44260      1.08757      6.97430        -0.000912     -0.000527      0.000000
      2.52822      0.94565     11.48145        -0.001556     -0.000679      0.001341
      2.36250      1.23268      2.46716        -0.001366     -0.001008     -0.001341
      0.20630      2.28034     11.48145         0.001366      0.001008      0.001341
      0.12620      2.42545      6.97430         0.000912      0.000527     -0.000000
      0.04058      2.56737      2.46716         0.001556      0.000679     -0.001341
 -----------------------------------------------------------------------------------
    total drift:                               -0.000000      0.000000     -0.000000
```

The levels, in eV, are:

```
on the mesh  k = 0.0000 0.0000 0.5000  highest filled 9.3549  lowest empty 9.5441
```

The gap is 9.5441 − 9.3549 = 0.1892 eV.

Step 2:

```
point 1
DAV:  26    -0.515582763876E+03    0.97380E-06   -0.12365E-06  3356   0.162E-02
   1 F= -.51558276E+03 E0= -.51558276E+03  d E =-.411854E-07
  in kB      -5.13000    -8.17967    -6.11362     2.64109   147.30056   -85.04397
  largest force 66.6 meV/Å
point 2
DAV:   7    -0.515584377791E+03   -0.95013E-06   -0.10538E-05  5914   0.257E-02
   1 F= -.51558438E+03 E0= -.51558438E+03  d E =-.553483E-07
  in kB      -6.14422    -5.24333    -6.14913    -0.78020   147.50925   -85.16446
  largest force 30.0 meV/Å
point 3
DAV:   6    -0.515584462745E+03    0.12578E-05   -0.14889E-06  3250   0.129E-02
   1 F= -.51558446E+03 E0= -.51558446E+03  d E =-.946560E-07
  in kB      -6.30764    -6.17083    -6.08067    -0.11847   147.18017   -84.97446
  largest force 17.9 meV/Å
point 4
DAV:   6    -0.515584416202E+03   -0.22323E-06   -0.34578E-06  3880   0.157E-02
   1 F= -.51558442E+03 E0= -.51558442E+03  d E =-.611089E-07
  in kB      -6.18309    -6.37142    -5.97351     0.16309   147.11158   -84.93486
  largest force 5.4 meV/Å
```

The last point's cell, positions and forces are:

```
  volume of cell :      258.53
      direct lattice vectors                 reciprocal lattice vectors
     4.595709151 -0.026343105 -0.000000001     0.218316780  0.126045259 -0.000000000
    -2.320668572  4.019515644 -0.000000000     0.001430805  0.249612270  0.017164580
     0.559330378 -0.968788570 14.041777918     0.000000000  0.000000000  0.071216053

 POSITION                                       TOTAL-FORCE (eV/Angst)
 -----------------------------------------------------------------------------------
      0.86754      1.14172      1.22771        -0.000150      0.000289      0.000900
     -1.20173      2.08145     10.33918        -0.000351      0.000609     -0.001116
      1.09409      3.55655      5.78894         0.000070      0.000734      0.001071
      1.86577      2.21997      8.25284         0.000670     -0.000307     -0.001071
      1.71471      2.50018      3.71730         0.001942      0.000720      0.001439
      1.96683      1.88267     12.81407         0.000150     -0.000289     -0.000900
      1.11966      0.52420     10.32448        -0.001942     -0.000720     -0.001439
      0.96860      0.80442      5.78894        -0.000670      0.000307      0.001071
      1.98185     -0.78834     12.81407         0.000175     -0.000275     -0.000900
      1.74028     -0.53217      8.25284        -0.000070     -0.000734     -0.001071
      1.57313     -0.26124      3.71730        -0.001595     -0.001322      0.001439
     -1.34902      2.33657      5.80406         0.000771     -0.001335      0.000173
     -1.47866      2.56111      1.24618         0.000114     -0.000197      0.000119
      1.26124      3.28562     10.32448         0.001595      0.001322     -0.001439
      0.85252      3.81272      1.22771        -0.000175      0.000275      0.000900
     -0.41232      0.71416      8.23772        -0.000771      0.001335     -0.000173
     -0.28268      0.48962     12.79560        -0.000114      0.000197     -0.000119
     -0.55961      0.96927      3.70260         0.000351     -0.000609      0.001116
     -2.12067      3.67310      4.75573        -0.000222      0.000384     -0.005386
      0.35933     -0.62238      9.28605         0.000222     -0.000384      0.005386
      0.00000      0.00000      0.00000        -0.000000     -0.000000     -0.000000
      2.57718      0.84208      7.02089        -0.001738     -0.001003      0.000000
      2.74091      0.57119     11.55177        -0.002784     -0.001730      0.002375
      2.42445      1.11931      2.49001        -0.002890     -0.001546     -0.002375
      0.40992      1.90507     11.55177         0.002890      0.001546      0.002375
      0.25719      2.18231      7.02089         0.001738      0.001003     -0.000000
      0.09346      2.45319      2.49001         0.002784      0.001730     -0.002375
 -----------------------------------------------------------------------------------
    total drift:                                0.000000     -0.000000      0.000000
```

The levels, in eV, are:

```
on the mesh  k = 0.0000 0.0000 0.5000  highest filled 9.2897  lowest empty 9.4728
```

The gap is 9.4728 − 9.2897 = 0.1831 eV.

Step 3:

```
point 1
DAV:  18    -0.514337327356E+03   -0.67503E-06   -0.51346E-06  5288   0.125E-02
   1 F= -.51433733E+03 E0= -.51433733E+03  d E =-.276252E-05
  in kB      -4.78397    -3.44153   -11.38612    -1.16259   166.44710   -96.09825
  largest force 165.0 meV/Å
point 2
DAV:  11    -0.514339980705E+03    0.94144E-06   -0.18518E-06  3546   0.160E-02
   1 F= -.51433998E+03 E0= -.51433998E+03  d E =-.707294E-06
  in kB      -6.74568    -7.99569    -4.30068     1.08254   177.23559  -102.32700
  largest force 47.6 meV/Å
point 3
DAV:  10    -0.514341700501E+03   -0.40173E-06   -0.14970E-06  3680   0.110E-02
   1 F= -.51434170E+03 E0= -.51434170E+03  d E =-.138616E-05
  in kB      -6.47534    -6.29351    -5.14544    -0.15747   169.72144   -97.98870
  largest force 11.0 meV/Å
point 4
DAV:   6    -0.514341805757E+03   -0.81461E-06   -0.42609E-06  5188   0.178E-02
   1 F= -.51434181E+03 E0= -.51434180E+03  d E =-.159385E-05
  in kB      -5.97161    -6.07451    -6.38852     0.08912   170.40338   -98.38242
  largest force 10.8 meV/Å
point 5
DAV:   6    -0.514341827254E+03   -0.25424E-06   -0.18374E-06  3344   0.137E-02
   1 F= -.51434183E+03 E0= -.51434183E+03  d E =-.128722E-05
  in kB      -6.19788    -6.19231    -6.08522    -0.00482   170.58593   -98.48781
  largest force 5.8 meV/Å
```

The last point's cell, positions and forces are:

```
  volume of cell :      260.66
      direct lattice vectors                 reciprocal lattice vectors
     4.589050203 -0.022508870  0.000000002     0.218528856  0.126167701  0.000000000
    -2.314018557  4.007997475 -0.000000000     0.001227256  0.250209712  0.025474214
     0.837758434 -1.451040104 14.211868363    -0.000000000 -0.000000000  0.070363725

 POSITION                                       TOTAL-FORCE (eV/Angst)
 -----------------------------------------------------------------------------------
      0.98146      0.94806      1.28523        -0.000627      0.000548     -0.000549
     -1.03306      1.78931     10.44081         0.000423     -0.000733     -0.000532
      1.23103      3.31197      5.86865        -0.000334      0.000263      0.001813
      2.00750      1.96708      8.34321         0.000061     -0.000421     -0.001813
      1.82942      2.29323      3.78832         0.000230      0.000394      0.001220
      2.13133      1.58639     12.92664         0.000627     -0.000548      0.000549
      1.28337      0.24121     10.42355        -0.000230     -0.000394     -0.001220
      1.10529      0.56737      5.86865        -0.000061      0.000421      0.001813
      2.14953     -1.07510     12.92664         0.000161     -0.000817      0.000549
      1.88176     -0.77752      8.34321         0.000334     -0.000263     -0.001813
     -0.62568      3.54778      3.78832        -0.000456     -0.000002      0.001220
     -1.20783      2.09202      5.88873         0.000304     -0.000526      0.001407
     -1.36415      2.36278      1.31450         0.000056     -0.000097      0.000426
      3.73847     -1.01333     10.42355         0.000456      0.000002     -0.001220
      0.96326      3.60955      1.28523        -0.000161      0.000817     -0.000549
     -0.26843      0.46494      8.32314        -0.000304      0.000526     -0.001407
     -0.11211      0.19418     12.89737        -0.000056      0.000097     -0.000426
     -0.44320      0.76765      3.77105        -0.000423      0.000733      0.000532
     -1.98800      3.44332      4.83117        -0.000115      0.000199     -0.005775
      0.51174     -0.88637      9.38070         0.000115     -0.000199      0.005775
      0.00000      0.00000      0.00000        -0.000000      0.000000     -0.000000
      2.71462      0.59993      7.10593         0.000483      0.000279      0.000000
      2.91022      0.28249     11.65678        -0.000810     -0.000480      0.001182
      2.53751      0.92803      2.55509        -0.000821     -0.000462     -0.001182
      0.57528      1.60641     11.65678         0.000821      0.000462      0.001182
      0.39817      1.93452      7.10593        -0.000483     -0.000279     -0.000000
      0.20257      2.25196      2.55509         0.000810      0.000480     -0.001182
 -----------------------------------------------------------------------------------
    total drift:                               -0.000000      0.000000      0.000000
```

The levels, in eV, are:

```
on the mesh  k = 0.0000 0.0000 0.5000  highest filled 9.1944  lowest empty 9.3446
```

The gap is 9.3446 − 9.1944 = 0.1502 eV.

Step 4:

```
point 1
DAV:  30    -0.512668180087E+03   -0.28489E-06   -0.91873E-06  5812   0.211E-02
   1 F= -.51266818E+03 E0= -.51266818E+03  d E =-.540228E-06
  in kB     -13.66839    20.12492    42.94562   -29.26587   275.67522  -159.16111
  largest force 830.5 meV/Å
point 2
DAV:  12    -0.513102485732E+03    0.94688E-06   -0.61584E-06  5354   0.267E-02
   1 F= -.51310249E+03 E0= -.51310248E+03  d E =-.155666E-04
  in kB      -2.61997    -2.07250     0.20982    -0.47412   188.02553  -108.55659
  largest force 300.2 meV/Å
point 3
DAV:  12    -0.513348067958E+03    0.11347E-05   -0.47445E-06  5244   0.168E-02
   1 F= -.51334807E+03 E0= -.51334807E+03  d E =-.142883E-06
  in kB      -6.05850    -7.84799   -12.48170     1.54974   142.79349   -82.44187
  largest force 286.6 meV/Å
point 4
DAV:  13    -0.513632294021E+03    0.55504E-06   -0.29124E-06  3816   0.103E-02
   1 F= -.51363229E+03 E0= -.51363229E+03  d E =-.704535E-09
  in kB      -9.72781   -14.09380   -25.13909     3.78105    93.82716   -54.17117
  largest force 496.7 meV/Å
point 5
DAV:  12    -0.513965173410E+03    0.78950E-06   -0.98433E-07  3570   0.101E-02
   1 F= -.51396517E+03 E0= -.51396517E+03  d E =-.371825E-11
  in kB     -11.56084   -17.81025   -34.29801     5.41214    49.68060   -28.68317
  largest force 626.7 meV/Å
point 6
DAV:  12    -0.514306298754E+03   -0.33366E-06   -0.14642E-06  3590   0.132E-02
   1 F= -.51430630E+03 E0= -.51430630E+03  d E =-.168796E-16
  in kB     -11.13336   -17.80860   -34.93123     5.78093    15.96270    -9.21616
  largest force 542.8 meV/Å
point 7
DAV:  12    -0.514634066344E+03    0.12698E-06   -0.14480E-06  3764   0.107E-02
   1 F= -.51463407E+03 E0= -.51463407E+03  d E =-.701926E-11
  in kB      -4.34988    -9.64065   -21.66644     4.58194    -7.24927     4.18527
  largest force 392.4 meV/Å
point 8
DAV:  11    -0.514916478138E+03    0.36668E-06   -0.33069E-06  4470   0.159E-02
   1 F= -.51491648E+03 E0= -.51491648E+03  d E =-.140578E-21
  in kB      -3.41902    -2.31643   -16.93685    -0.95488   -32.93603    19.01553
  largest force 363.1 meV/Å
point 9
DAV:  11    -0.514762171726E+03    0.12605E-05   -0.32235E-06  4476   0.191E-02
   1 F= -.51476217E+03 E0= -.51476217E+03  d E =-.839678E-37
  in kB      14.28630    21.97050    48.18629    -6.65471   -33.66824    19.43829
  largest force 1701.1 meV/Å
point 10
DAV:  11    -0.514999628340E+03    0.55176E-06   -0.12521E-05  7226   0.264E-02
   1 F= -.51499963E+03 E0= -.51499963E+03  d E =-.386023E-29
  in kB      -5.09470    -5.44082   -12.14424     0.29975   -39.48884    22.79879
  largest force 160.1 meV/Å
point 11
DAV:  11    -0.515063872116E+03   -0.67928E-06   -0.17977E-06  3902   0.914E-03
   1 F= -.51506387E+03 E0= -.51506387E+03  d E =-.217384E-37
  in kB      -6.68281    -4.37199    -9.28632    -2.00123   -51.72690    29.86445
  largest force 127.8 meV/Å
point 12
DAV:  10    -0.515069567443E+03    0.10357E-05   -0.14436E-06  3816   0.130E-02
   1 F= -.51506957E+03 E0= -.51506957E+03  d E =-.111889E-41
  in kB      -7.14275    -7.52490    -2.88274     0.33096   -55.08104    31.80096
  largest force 122.5 meV/Å
point 13
DAV:   7    -0.515072802995E+03    0.89638E-06   -0.58107E-06  5254   0.247E-02
   1 F= -.51507280E+03 E0= -.51507280E+03  d E =-.105030E-40
  in kB      -6.21688    -6.09684    -6.48271    -0.10395   -57.03562    32.92943
  largest force 41.4 meV/Å
point 14
DAV:   7    -0.515073109028E+03   -0.27714E-06   -0.10444E-06  3600   0.149E-02
   1 F= -.51507311E+03 E0= -.51507311E+03  d E =-.170566E-40
  in kB      -5.93960    -5.49765    -5.64568    -0.38274   -56.24685    32.47404
  largest force 27.6 meV/Å
point 15
DAV:   5    -0.515073198326E+03    0.98676E-06   -0.31899E-06  3916   0.150E-02
   1 F= -.51507320E+03 E0= -.51507320E+03  d E =-.293472E-40
  in kB      -6.41123    -6.15314    -6.12177    -0.22351   -56.25979    32.48151
  largest force 14.1 meV/Å
```

The last point's cell, positions and forces are:

```
  volume of cell :      259.03
      direct lattice vectors                 reciprocal lattice vectors
     4.628258993  0.032233696  0.000000008     0.215198658  0.124245011  0.000000000
    -2.286214518  3.959839449  0.000000000    -0.001751750  0.251524118  0.034444131
     1.108514486 -1.920003341 14.076969835    -0.000000000 -0.000000000  0.071038015

 POSITION                                       TOTAL-FORCE (eV/Angst)
 -----------------------------------------------------------------------------------
      1.40541      0.18656      1.28724         0.001714     -0.009198     -0.010547
     -1.07026      1.85374     10.32871        -0.001856      0.003215     -0.001174
      1.47287      3.00545      5.81271        -0.000675      0.000714      0.000045
      2.16153      1.81265      8.26426         0.000281     -0.000942     -0.000045
      2.23577      1.72861      3.74824        -0.001081     -0.001128      0.001737
      2.04515      1.88551     12.78973        -0.001714      0.009198      0.010547
      1.21479      0.34346     10.32873         0.001081      0.001128     -0.001737
      1.28903      0.25942      5.81271        -0.000281      0.000942      0.000045
      1.97278     -0.79616     12.78973        -0.007109      0.006083      0.010547
      1.97769     -0.93338      8.26426         0.000675     -0.000714     -0.000045
     -0.27286      2.92014      3.74824         0.001517      0.000372      0.001737
     -1.00521      1.74107      5.81532         0.001271     -0.002202      0.002367
     -0.84264      1.45950      1.15686         0.003749     -0.006494     -0.000674
      3.72342     -0.84807     10.32873        -0.001517     -0.000372     -0.001737
      1.47778      2.86823      1.28724         0.007109     -0.006083     -0.010547
     -0.17249      0.29877      8.26165        -0.001271      0.002202     -0.002367
     -0.33506      0.58034     12.92011        -0.003749      0.006494      0.000674
     -0.10744      0.18609      3.74826         0.001856     -0.003215      0.001174
     -1.70020      2.94484      4.78518        -0.001534      0.002657     -0.006733
      0.52250     -0.90500      9.29179         0.001534     -0.002657      0.006733
      0.00000      0.00000      0.00000        -0.000000     -0.000000      0.000000
      2.87211      0.37821      7.03848         0.002305      0.001331      0.000000
      2.81019      0.48906     11.54714        -0.003295     -0.003595     -0.003948
      2.93715      0.26916      2.52983        -0.004761     -0.001056      0.003948
      0.51341      1.80291     11.54714         0.004761      0.001056     -0.003948
      0.57845      1.69386      7.03848        -0.002305     -0.001331     -0.000000
      0.64037      1.58301      2.52983         0.003295      0.003595      0.003948
 -----------------------------------------------------------------------------------
    total drift:                                0.000000     -0.000000      0.000000
```

The levels, in eV, are:

```
on the mesh  k = 0.0000 0.0000 0.5000  highest filled 9.1513  lowest empty 9.7493
```

The gap is 9.7493 − 9.1513 = 0.5980 eV.

The table follows the longest of each kind of bond that the unstrained crystal has, which are the contacts within 1.2 times an atom's nearest distance and under 1 Å longer than the sum of the covalent radii, or else under 1.1 times that sum, counting only a cation's distances to anions. Together, the steps are:

| strain (%) | stress (GPa) | energy (meV/atom) | volume (Å³/atom) | space group | gap on the mesh (eV) | longest Re–O (Å) | longest Si–O (Å) | longest Ti–O (Å) |
| --- | --- | --- | --- | --- | --- | --- | --- | --- |
| 0.00 | 0.000 | 0.00 | 9.516 | P-31m | 0.188 | 2.011 | 1.763 | 1.934 |
| 4.01 | 9.208 | 11.11 | 9.530 | C2/m | 0.189 | 2.022 | 1.812 | 2.000 |
| 8.04 | 16.987 | 42.71 | 9.575 | C2/m | 0.183 | 2.034 | 1.866 | 2.095 |
| 12.04 | 19.698 | 88.74 | 9.654 | C2/m | 0.150 | 2.042 | 1.885 | 2.310 |
| 15.93 | -6.496 | 61.65 | 9.594 | C2/m | 0.598 | 2.026 | 1.782 | 3.110 |

In the relaxed steps the other five stresses stay within 0.022 GPa of the unstrained cell's. The first step's rise in stress over its strain is 229.3 GPa, where the elastic tensor, calculated separately, gives 236.4 for a very small one. The work of a step is the mean of stress times volume at its two ends, times its logarithmic strain, summed over the components. Up to step 3 that comes to 85.8 meV per atom, against a rise in energy of 88.7.

The highest stress is 19.70 GPa, at step 3, so the peak lies at a strain between 8.0 and 15.9%. If the curve bends downwards, no step rises by more than the one before it, so the peak is at most 2 × 16.987 − 9.208 = 24.77 GPa. The strength is then 19.70 to 24.77 GPa. At step 4 the bond that has stretched most in proportion, which need not be the longest, is Ti–O, from 1.93 Å at rest to 3.11. By the last relaxed step a new bond has formed, Ti–O, from 3.33 Å at rest to 2.04, so the structure is rearranging and not only stretching. A contact that was no bond at rest counts as a new one once it comes from beyond 1.25 to within 1.15 times its atom's nearest distance at rest, or from beyond 1.5 to within 1.2, if it is then under 1 Å longer than the sum of the covalent radii.

### All the loads

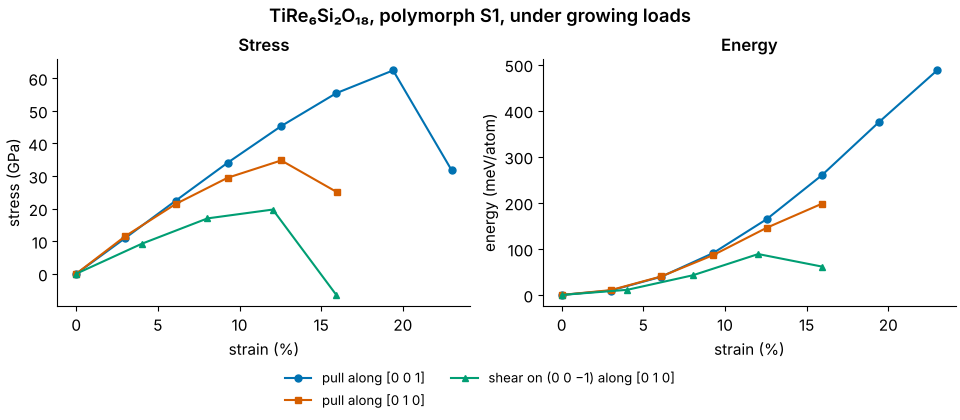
The stress (left) and the energy (right) of polymorph S1 along each load, with the other strains and the atoms relaxed at every step. A curve's peak, which lies near its highest point, is its ideal strength.

In the pull along [0 0 1] the gap on the mesh is under 0.1 eV by a strain of 19.4%, while the mesh and the smearing stay an insulator's, so that strength is less certain than its range. In the pull along [0 1 0] the gap on the mesh is under 0.1 eV by a strain of 3.0%, while the mesh and the smearing stay an insulator's, so that strength is less certain than its range. These strengths are for a perfect crystal at 0 K, with its symmetry kept, and along these loads alone. The weakest direction may be another, and vibrations and flaws would lower them all. Their ranges come from the steps' size alone, and leave out the k-mesh and the functional's error.

## Molecular dynamics of TiRe6Si2O18, polymorph S1

Classical molecular dynamics in a learned interatomic potential, by velocity Verlet with stochastic rescaling of the velocities and of the cell, which sample the constant-temperature, constant-pressure ensemble. It asks whether the structure survives heat, where it melts, and how its atoms move. The nuclei are classical, which overstates the heat capacity and the expansion of light or stiffly bound atoms near room temperature, and understates their motion. The potential has no explicit electrons. The runs last tens of picoseconds in small boxes, so surviving them shows that nothing happens quickly, and says nothing of slow decomposition.

Polymorph S1 has several orderings. Only S1 was run, and it stands for orderings that have 100% of the weight at 300 K. No run is long enough for the orderings to come to equilibrium, so each keeps the one that it began with unless atoms are seen to move.

### The box

Relaxed again in the learned potential, the cell has 27 atoms, with a = 4.622, b = 4.622 and c = 13.810 Å, α = 90.0°, β = 90.0° and γ = 120.0°. Its volume is 9.464 Å³ per atom, 0.6% less than in r²SCAN+rVV10. This is the smallest cell with its shortest edges, and all directions below refer to it.

| Atom | Element | x | y | z |
| --- | --- | --- | --- | --- |
| 1 | O | 0.3268 | 0.3268 | 0.0868 |
| 2 | O | 0.0000 | 0.6923 | 0.7357 |
| 3 | O | 0.6896 | 0.0000 | 0.4125 |
| 4 | O | 0.6896 | 0.6896 | 0.5875 |
| 5 | O | 0.6923 | 0.6923 | 0.2643 |
| 6 | O | 0.6732 | 0.6732 | 0.9132 |
| 7 | O | 0.3077 | 0.3077 | 0.7357 |
| 8 | O | 0.3104 | 0.3104 | 0.4125 |
| 9 | O | 0.3268 | 0.0000 | 0.9132 |
| 10 | O | 0.3104 | 0.0000 | 0.5875 |
| 11 | O | 0.3077 | 0.0000 | 0.2643 |
| 12 | O | 0.0000 | 0.6896 | 0.4125 |
| 13 | O | 0.0000 | 0.6732 | 0.0868 |
| 14 | O | 0.6923 | 0.0000 | 0.7357 |
| 15 | O | 0.6732 | 0.0000 | 0.0868 |
| 16 | O | 0.0000 | 0.3104 | 0.5875 |
| 17 | O | 0.0000 | 0.3268 | 0.9132 |
| 18 | O | 0.0000 | 0.3077 | 0.2643 |
| 19 | Si | 0.0000 | 0.0000 | 0.3384 |
| 20 | Si | 0.0000 | 0.0000 | 0.6616 |
| 21 | Ti | 0.0000 | 0.0000 | 0.0000 |
| 22 | Re | 0.6667 | 0.3333 | 0.5000 |
| 23 | Re | 0.6667 | 0.3333 | 0.8230 |
| 24 | Re | 0.6667 | 0.3333 | 0.1770 |
| 25 | Re | 0.3333 | 0.6667 | 0.8230 |
| 26 | Re | 0.3333 | 0.6667 | 0.5000 |
| 27 | Re | 0.3333 | 0.6667 | 0.1770 |

It was repeated 3×3×1 times, which gives 243 atoms and a box 12.0 Å wide at its narrowest. The time step was 2 fs, set by the lightest atom.

### Heating until it flows

Three independent runs began at 100 K and were heated at 20 K/ps at zero pressure, with the cell free to change size and shape. The first run's table has every element. Each row is a mean over 2 ps. An element's order is the projection of its 20 strongest Bragg amplitudes on those of the crystal at rest, Re Σ F(hkl) F₀(hkl)* / Σ |F₀(hkl)|². Vibration lowers it gently, and melting takes it to 0. Its move is the mean squared shift, in Å², of its atoms' mean positions since two rows before. The order counts as lost from where its mean over the atoms stays under 0.25, which sliding layers or turning groups can bring about too. The box flows from where every element's move stays over 1.5 Å².

| T (K) | Enthalpy (meV/atom) | V (Å³/atom) | O order | Si order | Ti order | Re order | Mean order | O move | Si move | Ti move | Re move |
| --- | --- | --- | --- | --- | --- | --- | --- | --- | --- | --- | --- |
| 120 | 0.0 | 9.475 | 0.99 | 1.00 | 1.00 | 1.00 | 1.00 | 0.00 | 0.00 | 0.00 | 0.00 |
| 160 | 9.2 | 9.489 | 0.99 | 1.00 | 1.00 | 1.00 | 0.99 | 0.00 | 0.00 | 0.00 | 0.00 |
| 200 | 20.3 | 9.497 | 0.99 | 1.00 | 1.00 | 1.00 | 0.99 | 0.00 | 0.00 | 0.00 | 0.00 |
| 240 | 30.0 | 9.503 | 0.99 | 1.00 | 1.00 | 1.00 | 0.99 | 0.00 | 0.00 | 0.00 | 0.00 |
| 280 | 39.8 | 9.514 | 0.98 | 1.00 | 1.00 | 1.00 | 0.99 | 0.00 | 0.00 | 0.00 | 0.00 |
| 320 | 52.7 | 9.510 | 0.98 | 1.00 | 1.00 | 0.99 | 0.99 | 0.00 | 0.00 | 0.00 | 0.00 |
| 360 | 64.3 | 9.523 | 0.98 | 0.99 | 1.00 | 0.99 | 0.98 | 0.00 | 0.00 | 0.00 | 0.00 |
| 400 | 71.9 | 9.517 | 0.98 | 0.99 | 1.00 | 0.99 | 0.98 | 0.00 | 0.00 | 0.00 | 0.00 |
| 440 | 87.5 | 9.528 | 0.97 | 0.99 | 0.99 | 0.99 | 0.98 | 0.00 | 0.00 | 0.00 | 0.00 |
| 480 | 95.1 | 9.544 | 0.97 | 0.99 | 1.00 | 0.99 | 0.98 | 0.00 | 0.00 | 0.00 | 0.00 |
| 520 | 104.7 | 9.546 | 0.97 | 0.99 | 0.99 | 0.99 | 0.98 | 0.00 | 0.00 | 0.00 | 0.00 |
| 560 | 113.3 | 9.550 | 0.96 | 0.99 | 0.99 | 0.99 | 0.97 | 0.00 | 0.00 | 0.00 | 0.00 |
| 600 | 126.0 | 9.566 | 0.96 | 0.99 | 0.99 | 0.99 | 0.97 | 0.00 | 0.00 | 0.00 | 0.00 |
| 640 | 141.3 | 9.566 | 0.96 | 0.99 | 0.99 | 0.99 | 0.97 | 0.00 | 0.00 | 0.00 | 0.00 |
| 680 | 151.1 | 9.573 | 0.96 | 0.99 | 0.99 | 0.99 | 0.97 | 0.00 | 0.00 | 0.00 | 0.00 |
| 720 | 154.7 | 9.595 | 0.96 | 0.99 | 0.99 | 0.99 | 0.97 | 0.00 | 0.00 | 0.00 | 0.00 |
| 760 | 168.0 | 9.579 | 0.95 | 0.99 | 0.99 | 0.98 | 0.96 | 0.00 | 0.00 | 0.00 | 0.00 |
| 800 | 183.8 | 9.598 | 0.95 | 0.99 | 0.99 | 0.98 | 0.96 | 0.00 | 0.00 | 0.00 | 0.00 |
| 840 | 182.4 | 9.600 | 0.95 | 0.99 | 0.99 | 0.98 | 0.96 | 0.00 | 0.00 | 0.00 | 0.00 |
| 880 | 199.7 | 9.613 | 0.95 | 0.99 | 0.99 | 0.98 | 0.96 | 0.00 | 0.00 | 0.00 | 0.00 |
| 920 | 209.5 | 9.606 | 0.94 | 0.98 | 0.99 | 0.98 | 0.95 | 0.00 | 0.00 | 0.00 | 0.00 |
| 960 | 230.2 | 9.641 | 0.94 | 0.98 | 0.99 | 0.98 | 0.95 | 0.00 | 0.00 | 0.00 | 0.00 |
| 1000 | 232.3 | 9.634 | 0.94 | 0.98 | 0.99 | 0.98 | 0.95 | 0.00 | 0.00 | 0.00 | 0.00 |
| 1040 | 229.1 | 9.626 | 0.94 | 0.99 | 0.99 | 0.98 | 0.95 | 0.00 | 0.00 | 0.00 | 0.00 |
| 1080 | 244.4 | 9.649 | 0.93 | 0.98 | 0.99 | 0.98 | 0.95 | 0.00 | 0.00 | 0.00 | 0.00 |
| 1120 | 267.4 | 9.657 | 0.93 | 0.98 | 0.99 | 0.98 | 0.94 | 0.00 | 0.00 | 0.00 | 0.00 |
| 1160 | 276.1 | 9.666 | 0.92 | 0.98 | 0.99 | 0.98 | 0.94 | 0.00 | 0.00 | 0.00 | 0.00 |
| 1200 | 285.6 | 9.645 | 0.92 | 0.98 | 0.99 | 0.98 | 0.94 | 0.00 | 0.00 | 0.00 | 0.00 |
| 1240 | 290.7 | 9.689 | 0.93 | 0.98 | 0.99 | 0.98 | 0.94 | 0.00 | 0.00 | 0.00 | 0.00 |
| 1280 | 300.5 | 9.687 | 0.92 | 0.98 | 0.99 | 0.97 | 0.94 | 0.00 | 0.00 | 0.00 | 0.00 |
| 1320 | 323.5 | 9.712 | 0.92 | 0.98 | 0.98 | 0.97 | 0.94 | 0.00 | 0.00 | 0.00 | 0.00 |
| 1360 | 334.7 | 9.698 | 0.91 | 0.98 | 0.99 | 0.97 | 0.93 | 0.00 | 0.00 | 0.00 | 0.00 |
| 1400 | 346.7 | 9.713 | 0.91 | 0.98 | 0.98 | 0.97 | 0.93 | 0.00 | 0.00 | 0.00 | 0.00 |
| 1440 | 361.9 | 9.729 | 0.91 | 0.98 | 0.98 | 0.97 | 0.93 | 0.00 | 0.00 | 0.00 | 0.00 |
| 1480 | 365.6 | 9.747 | 0.90 | 0.98 | 0.98 | 0.97 | 0.93 | 0.00 | 0.00 | 0.00 | 0.00 |
| 1520 | 383.1 | 9.751 | 0.90 | 0.98 | 0.99 | 0.97 | 0.92 | 0.00 | 0.00 | 0.00 | 0.00 |
| 1560 | 377.8 | 9.733 | 0.90 | 0.97 | 0.98 | 0.97 | 0.92 | 0.00 | 0.00 | 0.00 | 0.00 |
| 1600 | 383.4 | 9.721 | 0.90 | 0.97 | 0.98 | 0.96 | 0.92 | 0.00 | 0.00 | 0.00 | 0.00 |
| 1640 | 430.7 | 9.797 | 0.88 | 0.97 | 0.97 | 0.95 | 0.90 | 0.00 | 0.00 | 0.00 | 0.00 |
| 1680 | 445.7 | 9.795 | 0.88 | 0.97 | 0.98 | 0.96 | 0.91 | 0.00 | 0.00 | 0.00 | 0.00 |
| 1720 | 426.5 | 9.772 | 0.89 | 0.97 | 0.98 | 0.96 | 0.91 | 0.00 | 0.00 | 0.00 | 0.00 |
| 1760 | 430.8 | 9.785 | 0.89 | 0.97 | 0.98 | 0.96 | 0.91 | 0.00 | 0.00 | 0.00 | 0.00 |
| 1800 | 452.5 | 9.789 | 0.88 | 0.97 | 0.97 | 0.95 | 0.91 | 0.00 | 0.00 | 0.00 | 0.00 |
| 1840 | 475.3 | 9.819 | 0.88 | 0.97 | 0.98 | 0.96 | 0.91 | 0.00 | 0.00 | 0.00 | 0.00 |
| 1880 | 468.1 | 9.809 | 0.88 | 0.96 | 0.97 | 0.95 | 0.90 | 0.00 | 0.00 | 0.00 | 0.00 |
| 1920 | 502.8 | 9.813 | 0.87 | 0.97 | 0.98 | 0.95 | 0.90 | 0.00 | 0.00 | 0.00 | 0.00 |
| 1960 | 487.5 | 9.834 | 0.87 | 0.96 | 0.98 | 0.95 | 0.90 | 0.00 | 0.00 | 0.00 | 0.00 |
| 2000 | 507.4 | 9.814 | 0.87 | 0.96 | 0.98 | 0.96 | 0.90 | 0.00 | 0.00 | 0.00 | 0.00 |
| 2040 | 535.1 | 9.864 | 0.86 | 0.96 | 0.97 | 0.95 | 0.89 | 0.00 | 0.00 | 0.00 | 0.00 |
| 2080 | 527.9 | 9.877 | 0.86 | 0.97 | 0.98 | 0.95 | 0.89 | 0.00 | 0.00 | 0.00 | 0.00 |
| 2120 | 522.5 | 9.814 | 0.87 | 0.96 | 0.98 | 0.96 | 0.90 | 0.00 | 0.00 | 0.00 | 0.00 |
| 2160 | 551.5 | 9.870 | 0.85 | 0.96 | 0.96 | 0.95 | 0.89 | 0.00 | 0.00 | 0.00 | 0.00 |
| 2200 | 571.3 | 9.913 | 0.85 | 0.96 | 0.97 | 0.95 | 0.88 | 0.00 | 0.00 | 0.00 | 0.00 |
| 2240 | 585.6 | 9.930 | 0.84 | 0.95 | 0.97 | 0.94 | 0.88 | 0.00 | 0.00 | 0.00 | 0.00 |
| 2280 | 589.4 | 9.920 | 0.84 | 0.95 | 0.97 | 0.94 | 0.87 | 0.00 | 0.00 | 0.00 | 0.00 |
| 2320 | 616.1 | 9.957 | 0.84 | 0.95 | 0.97 | 0.94 | 0.88 | 0.00 | 0.00 | 0.00 | 0.00 |
| 2360 | 610.0 | 9.930 | 0.84 | 0.95 | 0.97 | 0.94 | 0.87 | 0.00 | 0.00 | 0.00 | 0.00 |
| 2400 | 634.1 | 9.967 | 0.84 | 0.95 | 0.97 | 0.94 | 0.87 | 0.00 | 0.00 | 0.00 | 0.00 |
| 2440 | 660.9 | 9.964 | 0.83 | 0.96 | 0.97 | 0.94 | 0.87 | 0.00 | 0.00 | 0.00 | 0.00 |
| 2480 | 663.1 | 9.964 | 0.83 | 0.95 | 0.96 | 0.93 | 0.87 | 0.00 | 0.00 | 0.00 | 0.00 |
| 2520 | 692.4 | 10.035 | 0.81 | 0.94 | 0.96 | 0.93 | 0.85 | 0.00 | 0.00 | 0.00 | 0.00 |
| 2560 | 681.3 | 10.047 | 0.83 | 0.94 | 0.96 | 0.93 | 0.86 | 0.00 | 0.00 | 0.00 | 0.00 |
| 2600 | 694.8 | 9.969 | 0.82 | 0.94 | 0.96 | 0.94 | 0.86 | 0.00 | 0.00 | 0.00 | 0.00 |
| 2640 | 671.6 | 9.941 | 0.81 | 0.95 | 0.96 | 0.92 | 0.85 | 0.00 | 0.00 | 0.00 | 0.00 |
| 2680 | 706.9 | 10.060 | 0.81 | 0.94 | 0.96 | 0.92 | 0.85 | 0.00 | 0.00 | 0.00 | 0.00 |
| 2720 | 718.3 | 10.028 | 0.81 | 0.94 | 0.96 | 0.92 | 0.85 | 0.00 | 0.00 | 0.00 | 0.00 |
| 2760 | 751.8 | 10.070 | 0.79 | 0.94 | 0.97 | 0.92 | 0.84 | 0.00 | 0.00 | 0.00 | 0.00 |
| 2800 | 759.3 | 10.066 | 0.81 | 0.93 | 0.96 | 0.93 | 0.85 | 0.00 | 0.00 | 0.00 | 0.00 |
| 2840 | 813.0 | 10.117 | 0.79 | 0.92 | 0.95 | 0.91 | 0.83 | 0.00 | 0.00 | 0.00 | 0.00 |
| 2880 | 810.4 | 10.131 | 0.78 | 0.92 | 0.96 | 0.92 | 0.83 | 0.00 | 0.00 | 0.00 | 0.00 |
| 2920 | 782.8 | 10.117 | 0.79 | 0.93 | 0.95 | 0.91 | 0.83 | 0.00 | 0.00 | 0.00 | 0.00 |
| 2960 | 823.0 | 10.162 | 0.78 | 0.93 | 0.96 | 0.91 | 0.83 | 0.00 | 0.00 | 0.00 | 0.00 |
| 3000 | 777.7 | 10.115 | 0.80 | 0.93 | 0.96 | 0.91 | 0.84 | 0.00 | 0.00 | 0.00 | 0.00 |
| 3040 | 837.7 | 10.174 | 0.78 | 0.92 | 0.96 | 0.90 | 0.82 | 0.00 | 0.00 | 0.00 | 0.00 |
| 3080 | 843.8 | 10.193 | 0.77 | 0.92 | 0.95 | 0.90 | 0.82 | 0.00 | 0.00 | 0.00 | 0.00 |
| 3120 | 888.9 | 10.213 | 0.76 | 0.91 | 0.95 | 0.90 | 0.81 | 0.00 | 0.00 | 0.00 | 0.00 |
| 3160 | 904.0 | 10.281 | 0.76 | 0.92 | 0.94 | 0.90 | 0.81 | 0.00 | 0.00 | 0.00 | 0.00 |
| 3200 | 900.9 | 10.253 | 0.76 | 0.90 | 0.95 | 0.90 | 0.81 | 0.00 | 0.00 | 0.00 | 0.00 |
| 3240 | 933.9 | 10.284 | 0.75 | 0.90 | 0.94 | 0.89 | 0.80 | 0.00 | 0.00 | 0.00 | 0.00 |
| 3280 | 990.2 | 10.381 | 0.73 | 0.89 | 0.94 | 0.88 | 0.78 | 0.00 | 0.00 | 0.00 | 0.00 |
| 3320 | 903.5 | 10.265 | 0.76 | 0.91 | 0.94 | 0.90 | 0.81 | 0.00 | 0.00 | 0.00 | 0.00 |
| 3360 | 976.1 | 10.389 | 0.73 | 0.89 | 0.94 | 0.87 | 0.78 | 0.00 | 0.01 | 0.00 | 0.00 |
| 3400 | 1008.4 | 10.360 | 0.73 | 0.90 | 0.94 | 0.88 | 0.78 | 0.00 | 0.00 | 0.01 | 0.00 |
| 3440 | 1003.3 | 10.405 | 0.70 | 0.88 | 0.94 | 0.86 | 0.76 | 0.00 | 0.00 | 0.00 | 0.00 |
| 3480 | 1007.6 | 10.366 | 0.72 | 0.89 | 0.92 | 0.87 | 0.78 | 0.00 | 0.00 | 0.01 | 0.00 |
| 3520 | 1004.8 | 10.369 | 0.72 | 0.87 | 0.94 | 0.86 | 0.77 | 0.00 | 0.00 | 0.01 | 0.00 |
| 3560 | 1075.9 | 10.499 | 0.69 | 0.86 | 0.94 | 0.85 | 0.75 | 0.00 | 0.01 | 0.01 | 0.00 |
| 3600 | 1047.5 | 10.453 | 0.70 | 0.89 | 0.93 | 0.86 | 0.76 | 0.00 | 0.01 | 0.01 | 0.00 |
| 3640 | 1102.0 | 10.575 | 0.67 | 0.85 | 0.92 | 0.84 | 0.73 | 0.00 | 0.01 | 0.02 | 0.00 |
| 3680 | 1106.9 | 10.653 | 0.67 | 0.86 | 0.92 | 0.83 | 0.73 | 0.01 | 0.01 | 0.00 | 0.01 |
| 3720 | 1401.4 | 13.184 | 0.15 | 0.30 | 0.45 | 0.26 | 0.20 | 2.39 | 1.85 | 1.89 | 2.39 |
| 3760 | 1544.3 | 16.042 | -0.01 | 0.03 | 0.02 | 0.01 | 0.00 | 16.09 | 11.98 | 18.28 | 14.89 |
| 3800 | 1468.1 | 17.467 | -0.01 | -0.01 | 0.00 | 0.00 | -0.01 | 34.47 | 22.18 | 30.95 | 30.65 |

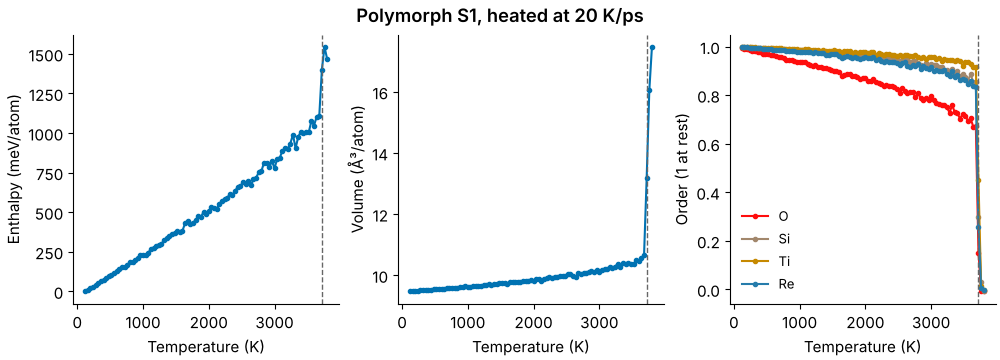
The enthalpy (from the first point), volume and each element's order as polymorph S1 is heated at 20 K/ps in the learned potential. The dashed line, at 3720 K, is where the order's mean over the atoms falls under 0.25 for good.

Heated at 20 K/ps, the crystal lost its order at about 3720 K and flowed from there. A perfect crystal with no surface superheats at this rate, so it would melt below where it flowed.

Another run, with the order's mean over the atoms, and the least move among the elements:

| T (K) | Enthalpy (meV/atom) | V (Å³/atom) | Mean order | Move |
| --- | --- | --- | --- | --- |
| 120 | 0.0 | 9.481 | 0.99 | 0.00 |
| 160 | 9.0 | 9.488 | 0.99 | 0.00 |
| 200 | 19.3 | 9.491 | 0.99 | 0.00 |
| 240 | 30.5 | 9.499 | 0.99 | 0.00 |
| 280 | 40.0 | 9.501 | 0.99 | 0.00 |
| 320 | 54.0 | 9.510 | 0.99 | 0.00 |
| 360 | 63.5 | 9.531 | 0.98 | 0.00 |
| 400 | 71.0 | 9.521 | 0.98 | 0.00 |
| 440 | 85.2 | 9.545 | 0.98 | 0.00 |
| 480 | 93.5 | 9.549 | 0.98 | 0.00 |
| 520 | 104.9 | 9.562 | 0.98 | 0.00 |
| 560 | 116.4 | 9.549 | 0.97 | 0.00 |
| 600 | 127.1 | 9.563 | 0.97 | 0.00 |
| 640 | 134.9 | 9.564 | 0.97 | 0.00 |
| 680 | 150.4 | 9.563 | 0.96 | 0.00 |
| 720 | 149.0 | 9.578 | 0.97 | 0.00 |
| 760 | 168.4 | 9.575 | 0.97 | 0.00 |
| 800 | 178.8 | 9.597 | 0.96 | 0.00 |
| 840 | 183.8 | 9.600 | 0.96 | 0.00 |
| 880 | 193.1 | 9.612 | 0.96 | 0.00 |
| 920 | 214.0 | 9.633 | 0.95 | 0.00 |
| 960 | 223.6 | 9.621 | 0.95 | 0.00 |
| 1000 | 230.6 | 9.633 | 0.95 | 0.00 |
| 1040 | 243.9 | 9.611 | 0.95 | 0.00 |
| 1080 | 255.4 | 9.640 | 0.95 | 0.00 |
| 1120 | 263.5 | 9.667 | 0.94 | 0.00 |
| 1160 | 283.9 | 9.651 | 0.94 | 0.00 |
| 1200 | 292.0 | 9.673 | 0.94 | 0.00 |
| 1240 | 310.3 | 9.694 | 0.93 | 0.00 |
| 1280 | 322.0 | 9.708 | 0.93 | 0.00 |
| 1320 | 334.9 | 9.717 | 0.93 | 0.00 |
| 1360 | 324.0 | 9.725 | 0.94 | 0.00 |
| 1400 | 338.3 | 9.722 | 0.93 | 0.00 |
| 1440 | 362.0 | 9.691 | 0.92 | 0.00 |
| 1480 | 360.3 | 9.695 | 0.92 | 0.00 |
| 1520 | 367.1 | 9.732 | 0.92 | 0.00 |
| 1560 | 382.0 | 9.739 | 0.92 | 0.00 |
| 1600 | 398.1 | 9.756 | 0.92 | 0.00 |
| 1640 | 416.9 | 9.758 | 0.92 | 0.00 |
| 1680 | 428.0 | 9.795 | 0.92 | 0.00 |
| 1720 | 442.0 | 9.813 | 0.91 | 0.00 |
| 1760 | 449.7 | 9.796 | 0.91 | 0.00 |
| 1800 | 442.5 | 9.768 | 0.91 | 0.00 |
| 1840 | 467.2 | 9.824 | 0.90 | 0.00 |
| 1880 | 481.8 | 9.830 | 0.90 | 0.00 |
| 1920 | 524.5 | 9.875 | 0.90 | 0.00 |
| 1960 | 504.1 | 9.835 | 0.90 | 0.00 |
| 2000 | 522.2 | 9.809 | 0.90 | 0.00 |
| 2040 | 508.1 | 9.856 | 0.90 | 0.00 |
| 2080 | 547.6 | 9.859 | 0.89 | 0.00 |
| 2120 | 535.6 | 9.857 | 0.90 | 0.00 |
| 2160 | 555.1 | 9.856 | 0.89 | 0.00 |
| 2200 | 581.6 | 9.899 | 0.88 | 0.00 |
| 2240 | 591.1 | 9.918 | 0.88 | 0.00 |
| 2280 | 605.6 | 9.923 | 0.87 | 0.00 |
| 2320 | 598.8 | 9.956 | 0.88 | 0.00 |
| 2360 | 625.7 | 9.941 | 0.88 | 0.00 |
| 2400 | 622.0 | 9.941 | 0.87 | 0.00 |
| 2440 | 623.6 | 9.971 | 0.87 | 0.00 |
| 2480 | 683.7 | 10.026 | 0.85 | 0.00 |
| 2520 | 679.7 | 10.003 | 0.86 | 0.00 |
| 2560 | 696.6 | 10.013 | 0.85 | 0.00 |
| 2600 | 698.9 | 10.013 | 0.85 | 0.00 |
| 2640 | 705.7 | 10.022 | 0.86 | 0.00 |
| 2680 | 768.7 | 10.065 | 0.84 | 0.00 |
| 2720 | 743.6 | 10.053 | 0.84 | 0.00 |
| 2760 | 754.1 | 10.106 | 0.84 | 0.00 |
| 2800 | 761.2 | 10.080 | 0.84 | 0.00 |
| 2840 | 817.5 | 10.194 | 0.83 | 0.00 |
| 2880 | 784.6 | 10.119 | 0.84 | 0.00 |
| 2920 | 809.3 | 10.176 | 0.83 | 0.00 |
| 2960 | 822.6 | 10.188 | 0.81 | 0.00 |
| 3000 | 802.4 | 10.120 | 0.83 | 0.00 |
| 3040 | 886.9 | 10.211 | 0.81 | 0.00 |
| 3080 | 881.0 | 10.218 | 0.81 | 0.00 |
| 3120 | 889.3 | 10.230 | 0.82 | 0.00 |
| 3160 | 888.6 | 10.284 | 0.81 | 0.00 |
| 3200 | 903.4 | 10.270 | 0.80 | 0.00 |
| 3240 | 864.9 | 10.242 | 0.81 | 0.00 |
| 3280 | 943.5 | 10.262 | 0.79 | 0.00 |
| 3320 | 947.9 | 10.323 | 0.79 | 0.00 |
| 3360 | 984.4 | 10.336 | 0.78 | 0.00 |
| 3400 | 954.0 | 10.352 | 0.80 | 0.00 |
| 3440 | 976.7 | 10.320 | 0.79 | 0.00 |
| 3480 | 1014.6 | 10.417 | 0.77 | 0.00 |
| 3520 | 1064.9 | 10.545 | 0.74 | 0.00 |
| 3560 | 1016.1 | 10.462 | 0.77 | 0.00 |
| 3600 | 1092.9 | 10.661 | 0.74 | 0.01 |
| 3640 | 1154.3 | 10.870 | 0.67 | 0.01 |
| 3680 | 1315.2 | 12.632 | 0.31 | 0.51 |
| 3720 | 1487.9 | 15.828 | 0.00 | 6.50 |
| 3760 | 1578.1 | 16.711 | 0.00 | 17.67 |
| 3800 | 1572.8 | 18.613 | 0.00 | 15.09 |

Another run, with the order's mean over the atoms, and the least move among the elements:

| T (K) | Enthalpy (meV/atom) | V (Å³/atom) | Mean order | Move |
| --- | --- | --- | --- | --- |
| 120 | 0.0 | 9.485 | 0.99 | 0.00 |
| 160 | 10.0 | 9.490 | 0.99 | 0.00 |
| 200 | 21.9 | 9.495 | 0.99 | 0.00 |
| 240 | 30.5 | 9.494 | 0.99 | 0.00 |
| 280 | 39.6 | 9.509 | 0.99 | 0.00 |
| 320 | 52.6 | 9.516 | 0.98 | 0.00 |
| 360 | 59.6 | 9.522 | 0.98 | 0.00 |
| 400 | 75.1 | 9.523 | 0.98 | 0.00 |
| 440 | 82.7 | 9.530 | 0.98 | 0.00 |
| 480 | 97.1 | 9.540 | 0.98 | 0.00 |
| 520 | 101.9 | 9.542 | 0.97 | 0.00 |
| 560 | 113.1 | 9.564 | 0.97 | 0.00 |
| 600 | 124.6 | 9.559 | 0.97 | 0.00 |
| 640 | 138.3 | 9.557 | 0.97 | 0.00 |
| 680 | 151.8 | 9.574 | 0.97 | 0.00 |
| 720 | 157.3 | 9.592 | 0.96 | 0.00 |
| 760 | 168.2 | 9.589 | 0.97 | 0.00 |
| 800 | 176.0 | 9.597 | 0.96 | 0.00 |
| 840 | 190.4 | 9.619 | 0.96 | 0.00 |
| 880 | 191.4 | 9.604 | 0.96 | 0.00 |
| 920 | 216.6 | 9.614 | 0.95 | 0.00 |
| 960 | 224.7 | 9.629 | 0.95 | 0.00 |
| 1000 | 240.8 | 9.621 | 0.95 | 0.00 |
| 1040 | 245.6 | 9.621 | 0.95 | 0.00 |
| 1080 | 254.1 | 9.652 | 0.95 | 0.00 |
| 1120 | 277.1 | 9.639 | 0.94 | 0.00 |
| 1160 | 284.3 | 9.669 | 0.94 | 0.00 |
| 1200 | 274.7 | 9.667 | 0.95 | 0.00 |
| 1240 | 290.3 | 9.681 | 0.94 | 0.00 |
| 1280 | 311.3 | 9.688 | 0.93 | 0.00 |
| 1320 | 323.4 | 9.691 | 0.93 | 0.00 |
| 1360 | 330.5 | 9.709 | 0.94 | 0.00 |
| 1400 | 322.2 | 9.694 | 0.93 | 0.00 |
| 1440 | 354.5 | 9.726 | 0.93 | 0.00 |
| 1480 | 366.0 | 9.731 | 0.93 | 0.00 |
| 1520 | 367.1 | 9.754 | 0.93 | 0.00 |
| 1560 | 409.5 | 9.800 | 0.92 | 0.00 |
| 1600 | 404.4 | 9.753 | 0.92 | 0.00 |
| 1640 | 398.2 | 9.764 | 0.92 | 0.00 |
| 1680 | 439.2 | 9.787 | 0.91 | 0.00 |
| 1720 | 432.6 | 9.779 | 0.92 | 0.00 |
| 1760 | 458.1 | 9.817 | 0.91 | 0.00 |
| 1800 | 464.5 | 9.821 | 0.90 | 0.00 |
| 1840 | 495.7 | 9.852 | 0.90 | 0.00 |
| 1880 | 495.8 | 9.823 | 0.90 | 0.00 |
| 1920 | 507.8 | 9.835 | 0.90 | 0.00 |
| 1960 | 506.7 | 9.882 | 0.90 | 0.00 |
| 2000 | 518.0 | 9.861 | 0.90 | 0.00 |
| 2040 | 525.1 | 9.865 | 0.89 | 0.00 |
| 2080 | 531.8 | 9.860 | 0.90 | 0.00 |
| 2120 | 557.4 | 9.908 | 0.88 | 0.00 |
| 2160 | 566.9 | 9.914 | 0.89 | 0.00 |
| 2200 | 576.2 | 9.890 | 0.89 | 0.00 |
| 2240 | 584.3 | 9.898 | 0.88 | 0.00 |
| 2280 | 599.9 | 9.960 | 0.88 | 0.00 |
| 2320 | 605.6 | 9.951 | 0.88 | 0.00 |
| 2360 | 639.2 | 9.979 | 0.87 | 0.00 |
| 2400 | 674.5 | 9.998 | 0.86 | 0.00 |
| 2440 | 673.5 | 9.969 | 0.85 | 0.00 |
| 2480 | 663.3 | 9.984 | 0.86 | 0.00 |
| 2520 | 682.3 | 10.012 | 0.86 | 0.00 |
| 2560 | 674.2 | 10.018 | 0.86 | 0.00 |
| 2600 | 697.8 | 10.014 | 0.85 | 0.00 |
| 2640 | 699.6 | 10.031 | 0.86 | 0.00 |
| 2680 | 730.0 | 10.080 | 0.84 | 0.00 |
| 2720 | 723.4 | 10.055 | 0.84 | 0.00 |
| 2760 | 782.0 | 10.094 | 0.83 | 0.00 |
| 2800 | 801.7 | 10.143 | 0.83 | 0.00 |
| 2840 | 784.0 | 10.116 | 0.84 | 0.00 |
| 2880 | 803.6 | 10.130 | 0.83 | 0.00 |
| 2920 | 807.1 | 10.153 | 0.84 | 0.00 |
| 2960 | 828.0 | 10.129 | 0.82 | 0.00 |
| 3000 | 822.2 | 10.198 | 0.82 | 0.00 |
| 3040 | 832.4 | 10.165 | 0.83 | 0.00 |
| 3080 | 884.5 | 10.271 | 0.81 | 0.00 |
| 3120 | 873.6 | 10.233 | 0.80 | 0.00 |
| 3160 | 873.1 | 10.202 | 0.80 | 0.00 |
| 3200 | 878.3 | 10.249 | 0.81 | 0.00 |
| 3240 | 968.5 | 10.428 | 0.77 | 0.00 |
| 3280 | 972.4 | 10.319 | 0.78 | 0.00 |
| 3320 | 917.0 | 10.257 | 0.81 | 0.00 |
| 3360 | 970.0 | 10.378 | 0.79 | 0.00 |
| 3400 | 978.8 | 10.377 | 0.78 | 0.00 |
| 3440 | 990.5 | 10.367 | 0.78 | 0.00 |
| 3480 | 970.3 | 10.327 | 0.79 | 0.00 |
| 3520 | 1012.6 | 10.434 | 0.77 | 0.00 |
| 3560 | 1088.8 | 10.574 | 0.74 | 0.00 |
| 3600 | 1029.8 | 10.381 | 0.78 | 0.00 |
| 3640 | 1053.5 | 10.500 | 0.77 | 0.01 |
| 3680 | 1153.3 | 10.716 | 0.71 | 0.01 |
| 3720 | 1146.5 | 10.657 | 0.71 | 0.01 |
| 3760 | 1181.1 | 10.929 | 0.61 | 0.05 |
| 3800 | 1441.3 | 13.941 | 0.05 | 4.87 |

Read in the same way, the runs give:

| Run | Order lost (K) | Flows (K) |
| --- | --- | --- |
| 1 | 3720 | 3720 |
| 2 | 3720 | 3720 |
| 3 | 3800 | 3800 |

Over 3 independent heating runs the order was lost at 3747 ± 27 K. That error is the runs' scatter, and leaves out the potential's own. It is the standard error of the mean, or half the step between rows if that is larger.

### The crystal beside its own melt

A second copy of the box was melted, and cooled to 2640 K. That melt and the crystal were each followed there for 8 ps at zero pressure. The enthalpy is from the crystal at rest. Errors are from five blocks, and are doubled, since blocks so short are correlated.

|  | Enthalpy (meV/atom) | V (Å³/atom) |
| --- | --- | --- |
| Crystal | 748.3 ± 15.6 | 10.049 ± 0.031 |
| Melt | 1140.8 ± 12.2 | 17.580 ± 0.268 |

So the difference in enthalpy at that temperature is 1140.8 − 748.3 = 392 ± 20 meV per atom, and the volume changes by 17.580/10.049 − 1 = 75%. A melt that is thick at that temperature may not have had time to settle, which those errors leave out. So large a change suggests that the melt holds a gas, and the difference in enthalpy serves below only as a unit.

A surface takes away the barrier to melting, so such a melt was stacked on a slab of the crystal 24.6 Å thick, cut across the a axis where that leaves the least dipole. That gave 729 atoms, 47.2 Å long, with two interfaces of 196 Å². Copies settled for 4 ps at each temperature and then ran for 40 ps at zero pressure. Melting takes up heat and freezing gives it out, so the enthalpy shows which side grows. The table has it in meV per atom, from the mean of each run's first three values.

| Time (ps) | 2110 K | 2370 K | 2630 K | 2900 K | 3160 K | 3420 K |
| --- | --- | --- | --- | --- | --- | --- |
| 1 | -4.9 | -0.2 | 2.0 | -28.6 | -17.4 | -23.2 |
| 3 | -2.8 | 2.8 | 8.8 | -5.5 | -23.2 | -3.2 |
| 5 | 7.6 | -2.6 | -10.8 | 34.1 | 40.6 | 26.4 |
| 7 | 2.6 | 1.5 | -11.4 | 42.1 | 64.6 | 25.6 |
| 9 | 2.2 | -5.9 | 1.1 | 33.2 | 63.3 | 9.8 |
| 11 | -2.4 | -17.8 | -13.9 | 46.7 | 55.3 | 6.9 |
| 13 | 3.1 | -0.8 | -0.1 | 84.3 | 82.8 | 26.0 |
| 15 | -15.8 | -3.9 | 18.9 | 119.4 | 69.5 | 33.0 |
| 17 | 7.4 | -7.0 | 7.1 | 136.4 | 57.4 | 6.1 |
| 19 | 15.6 | -17.4 | 21.0 | 141.3 | 97.6 | 20.8 |
| 21 | 8.5 | -6.0 | 32.2 | 120.4 | 74.4 | 34.9 |
| 23 | 18.5 | 0.7 | 22.4 | 130.8 | 49.9 | 14.7 |
| 25 | 5.8 | 3.0 | 30.0 | 127.3 | 57.0 | 11.6 |
| 27 | 6.2 | -4.8 | 26.8 | 130.4 | 62.4 | 34.4 |
| 29 | 0.6 | -1.1 | 36.4 | 137.0 | 64.4 | 11.8 |
| 31 | -7.8 | 6.3 | 45.2 | 135.7 | 68.7 | 31.2 |
| 33 | -2.9 | 13.1 | 40.0 | 138.5 | 81.4 | 38.2 |
| 35 | 10.3 | 12.2 | 31.1 | 135.0 | 79.9 | 27.6 |
| 37 | 24.1 | 17.4 | 36.6 | 118.2 | 53.5 | 20.8 |
| 39 | 22.1 | 15.9 | 33.9 | 128.5 | 51.3 | 24.5 |

The mean of the last three values, over the melt's excess enthalpy of 392 meV per atom, is the run's rise. It misses what melted sooner, so it can be small in a hot run whose slab has gone. Its error is from the scatter between successive values, taken 1.6 times since they are correlated. The table also gives the share of each element's atoms in the slab that ended within 1.5 Å of where they began, and the share of the melt's atoms within 0.7 Å of the crystal's lattice, carried on beyond its faces, at the start and at the end. A run melts if its rise is over 6% and over twice its error. If instead no element kept 30% of its places, its slab counts as gone, by melting while it settled, provided that a colder run melted. Otherwise it has only left its places, as sliding would do too. It grows if half the melt ends on the lattice, or if the enthalpy fell by 6% and the share on the lattice rose by 10 points, since a cold melt also gives out heat by relaxing.

| T (K) | Rise (%) | O kept (%) | Si kept (%) | Ti kept (%) | Re kept (%) | Melt on the lattice (%) | Verdict |
| --- | --- | --- | --- | --- | --- | --- | --- |
| 2110 | 5 ± 2 | 86 | 100 | 94 | 83 | 12 to 12 | steady |
| 2370 | 4 ± 2 | 82 | 94 | 78 | 80 | 11 to 7 | steady |
| 2630 | 9 ± 3 | 64 | 72 | 67 | 62 | 7 to 10 | melts |
| 2900 | 32 ± 4 | 0 | 3 | 0 | 0 | 9 to 5 | melts |
| 3160 | 16 ± 5 | 0 | 0 | 0 | 0 | 6 to 5 | melts |
| 3420 | 6 ± 4 | 0 | 0 | 0 | 0 | 4 to 5 | slab gone |

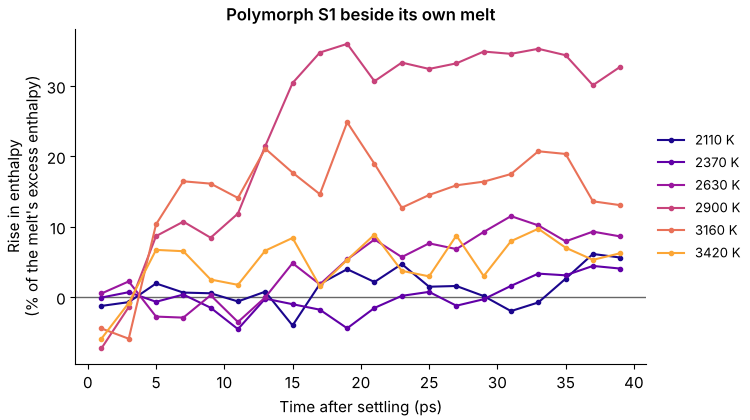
The enthalpy of a box of polymorph S1 and its melt against time, at 6 temperatures, from each run's start and as a share of the melt's excess enthalpy. A rising line is melting, and a falling one is growth or a relaxing melt. A level line is a slab that neither melts nor grows, or one that has already gone. At 3420 K the slab had gone, but any rise from the run's start to its end is too small or too uncertain to show by itself that it melted.

Beside its own melt it melted from 2630 K, and at 2370 K did not clearly melt in 40 ps. It was never seen to grow, so the melting point may be well below 2630 K, and below runs in which the slab stood. A complex crystal grows far more slowly than it melts, and a slab this thin can melt a little below the bulk. This is melting to a liquid of the same composition, and a real sample may first split into other compounds, which takes longer than any of these runs.

### Runs at fixed temperatures

Independent runs began from the crystal at rest. Each settled for 10 ps and was measured for 20 ps at zero pressure, and then ran for 20 ps in its mean cell with a weak thermostat, so that the vibrations are undisturbed. The temperatures were chosen from the runs above. The enthalpy is measured from the crystal at rest, and errors are from five blocks.

| T set (K) | T found (K) | Enthalpy (meV/atom) | V (Å³/atom) | a (Å) | b (Å) | c (Å) | α (°) | β (°) | γ (°) |
| --- | --- | --- | --- | --- | --- | --- | --- | --- | --- |
| 300 | 303 | 79.1 ± 0.5 | 9.513 ± 0.001 | 4.630 ± 0.001 | 4.631 ± 0.001 | 13.829 ± 0.002 | 89.99 ± 0.02 | 89.99 ± 0.02 | 119.97 ± 0.02 |
| 825 | 805 | 212.1 ± 1.5 | 9.595 ± 0.002 | 4.648 ± 0.002 | 4.647 ± 0.002 | 13.855 ± 0.006 | 90.02 ± 0.03 | 89.97 ± 0.01 | 120.03 ± 0.03 |
| 1350 | 1367 | 365.6 ± 3.8 | 9.705 ± 0.006 | 4.666 ± 0.002 | 4.673 ± 0.004 | 13.879 ± 0.007 | 90.01 ± 0.03 | 89.98 ± 0.04 | 120.01 ± 0.07 |
| 1900 | 1900 | 518.4 ± 4.7 | 9.833 ± 0.008 | 4.696 ± 0.005 | 4.703 ± 0.003 | 13.896 ± 0.019 | 90.03 ± 0.08 | 89.99 ± 0.05 | 120.10 ± 0.03 |
| 2425 | 2447 | 683.9 ± 4.3 | 9.980 ± 0.008 | 4.733 ± 0.003 | 4.722 ± 0.005 | 13.922 ± 0.015 | 89.88 ± 0.04 | 90.01 ± 0.05 | 119.98 ± 0.06 |

A run that is still changing shows a drift. These are successive tenths of each measured stretch, as the enthalpy in meV per atom and V in Å³ per atom.

| Tenth | 300 K | 825 K | 1350 K | 1900 K | 2425 K |
| --- | --- | --- | --- | --- | --- |
| 1 | 79.3, 9.516 | 210.3, 9.584 | 377.5, 9.699 | 502.3, 9.807 | 693.1, 10.005 |
| 2 | 79.2, 9.512 | 220.5, 9.601 | 381.7, 9.718 | 514.2, 9.811 | 686.9, 9.971 |
| 3 | 77.8, 9.504 | 214.8, 9.589 | 368.1, 9.691 | 502.4, 9.815 | 686.3, 10.000 |
| 4 | 79.7, 9.516 | 215.9, 9.605 | 361.9, 9.701 | 513.0, 9.835 | 683.1, 10.006 |
| 5 | 77.6, 9.517 | 211.5, 9.605 | 370.4, 9.711 | 512.5, 9.842 | 691.5, 9.982 |
| 6 | 79.3, 9.511 | 214.0, 9.585 | 352.3, 9.700 | 545.9, 9.861 | 689.3, 9.971 |
| 7 | 77.2, 9.523 | 208.2, 9.591 | 359.8, 9.706 | 509.2, 9.819 | 688.7, 9.973 |
| 8 | 79.4, 9.511 | 207.9, 9.590 | 353.4, 9.674 | 527.9, 9.849 | 685.7, 9.986 |
| 9 | 81.1, 9.508 | 208.2, 9.591 | 354.0, 9.724 | 513.1, 9.838 | 673.1, 9.964 |
| 10 | 80.7, 9.513 | 209.8, 9.609 | 376.5, 9.725 | 543.8, 9.852 | 661.7, 9.940 |

Straight lines were put through the runs at 300, 825, 1350, 1900 and 2425 K. They take the two coldest runs, and further ones for as long as the framework stands, no element diffuses and the relaxed frame stays within 3 meV per atom of the coldest's (below). A line's slope is Σ (T − T̄) y / Σ (T − T̄)², where T is the temperature found and Σ (T − T̄)² = 2898395 K². With y = ln V, the volume's expansion is 64.776/2898395 = 22 ± 1 × 10⁻⁶/K. The same for a, b and c gives 10 ± 1, 9 ± 1 and 3 ± 1 × 10⁻⁶/K. With y the enthalpy in meV, the heat capacity is 816406/2898395 = 0.2817 meV/K per atom, or 3.27 ± 0.05 k. The errors are from the blocks' errors, or from the points' scatter about the line where that is larger. These are means over that range with classical nuclei, and a classical harmonic crystal has exactly 3 k.

### Whether it survives

The last frame of each run was relaxed at 0 K, cell and all. A crystal that only vibrated returns to its starting energy, one that gathered defects ends above it, and an end below it is a lower structure or distortion that this box can hold. The framework counts as standing if the order's mean over the atoms is over 0.2 and some element's is over 0.3.

| T (K) | O order | Si order | Ti order | Re order | Mean order | Relaxed energy (meV/atom) | Relaxed V (Å³/atom) | Atoms off their sites |
| --- | --- | --- | --- | --- | --- | --- | --- | --- |
| 300 | 0.98 | 1.00 | 1.00 | 0.99 | 0.99 | 0.0 | 9.464 | 0 |
| 825 | 0.94 | 0.99 | 0.99 | 0.98 | 0.96 | 0.0 | 9.464 | 0 |
| 1350 | 0.91 | 0.98 | 0.99 | 0.97 | 0.93 | 0.0 | 9.464 | 0 |
| 1900 | 0.88 | 0.96 | 0.98 | 0.95 | 0.90 | 0.0 | 9.464 | 0 |
| 2425 | 0.82 | 0.95 | 0.96 | 0.93 | 0.86 | 0.0 | 9.464 | 0 |

The framework stood for 50 ps at 300, 825, 1350, 1900 and 2425 K. Relaxed at 0 K, the last frame from 300, 825, 1350, 1900 and 2425 K returned to the starting structure. No element's own diffusion was resolved while the framework stood.

### Thermal motion

The atoms' paths were followed over the last 40 ps of each run.

The mean squared displacement of O, in Å²:

| Time (ps) | 300 K | 825 K | 1350 K | 1900 K | 2425 K |
| --- | --- | --- | --- | --- | --- |
| 0.05 | 0.018 | 0.050 | 0.086 | 0.125 | 0.176 |
| 0.10 | 0.015 | 0.044 | 0.075 | 0.111 | 0.152 |
| 0.15 | 0.019 | 0.053 | 0.092 | 0.136 | 0.190 |
| 0.25 | 0.016 | 0.043 | 0.076 | 0.112 | 0.157 |
| 0.45 | 0.016 | 0.047 | 0.079 | 0.112 | 0.151 |
| 0.75 | 0.015 | 0.042 | 0.071 | 0.105 | 0.153 |
| 1.35 | 0.015 | 0.042 | 0.070 | 0.109 | 0.158 |
| 2.30 | 0.016 | 0.039 | 0.073 | 0.108 | 0.152 |
| 4.00 | 0.014 | 0.042 | 0.072 | 0.108 | 0.150 |
| 6.00 | 0.015 | 0.042 | 0.072 | 0.112 | 0.150 |
| 8.00 | 0.016 | 0.041 | 0.072 | 0.108 | 0.151 |
| 10.00 | 0.015 | 0.041 | 0.072 | 0.107 | 0.150 |
| 12.00 | 0.016 | 0.044 | 0.071 | 0.109 | 0.150 |
| 14.00 | 0.015 | 0.039 | 0.072 | 0.109 | 0.147 |
| 16.00 | 0.015 | 0.042 | 0.073 | 0.108 | 0.151 |

The mean squared displacement of Si, in Å²:

| Time (ps) | 300 K | 825 K | 1350 K | 1900 K | 2425 K |
| --- | --- | --- | --- | --- | --- |
| 0.05 | 0.010 | 0.032 | 0.058 | 0.091 | 0.133 |
| 0.10 | 0.012 | 0.036 | 0.061 | 0.090 | 0.122 |
| 0.15 | 0.010 | 0.031 | 0.053 | 0.084 | 0.131 |
| 0.25 | 0.011 | 0.033 | 0.057 | 0.081 | 0.113 |
| 0.45 | 0.010 | 0.030 | 0.052 | 0.078 | 0.113 |
| 0.75 | 0.009 | 0.026 | 0.048 | 0.075 | 0.116 |
| 1.35 | 0.008 | 0.027 | 0.047 | 0.079 | 0.118 |
| 2.30 | 0.009 | 0.025 | 0.049 | 0.076 | 0.115 |
| 4.00 | 0.009 | 0.027 | 0.046 | 0.079 | 0.110 |
| 6.00 | 0.009 | 0.027 | 0.051 | 0.075 | 0.111 |
| 8.00 | 0.010 | 0.027 | 0.050 | 0.077 | 0.117 |
| 10.00 | 0.009 | 0.026 | 0.052 | 0.080 | 0.112 |
| 12.00 | 0.009 | 0.026 | 0.050 | 0.080 | 0.112 |
| 14.00 | 0.008 | 0.026 | 0.052 | 0.081 | 0.112 |
| 16.00 | 0.009 | 0.026 | 0.049 | 0.081 | 0.110 |

The mean squared displacement of Ti, in Å²:

| Time (ps) | 300 K | 825 K | 1350 K | 1900 K | 2425 K |
| --- | --- | --- | --- | --- | --- |
| 0.05 | 0.019 | 0.052 | 0.088 | 0.133 | 0.176 |
| 0.10 | 0.015 | 0.044 | 0.075 | 0.124 | 0.181 |
| 0.15 | 0.015 | 0.044 | 0.076 | 0.120 | 0.170 |
| 0.25 | 0.012 | 0.034 | 0.056 | 0.087 | 0.136 |
| 0.45 | 0.019 | 0.053 | 0.087 | 0.122 | 0.152 |
| 0.75 | 0.012 | 0.038 | 0.070 | 0.117 | 0.164 |
| 1.35 | 0.012 | 0.040 | 0.070 | 0.113 | 0.162 |
| 2.30 | 0.015 | 0.034 | 0.064 | 0.108 | 0.154 |
| 4.00 | 0.012 | 0.036 | 0.067 | 0.106 | 0.154 |
| 6.00 | 0.015 | 0.036 | 0.071 | 0.108 | 0.152 |
| 8.00 | 0.016 | 0.035 | 0.067 | 0.110 | 0.139 |
| 10.00 | 0.012 | 0.031 | 0.065 | 0.109 | 0.157 |
| 12.00 | 0.016 | 0.039 | 0.062 | 0.104 | 0.148 |
| 14.00 | 0.014 | 0.037 | 0.069 | 0.123 | 0.139 |
| 16.00 | 0.013 | 0.038 | 0.062 | 0.104 | 0.128 |

The mean squared displacement of Re, in Å²:

| Time (ps) | 300 K | 825 K | 1350 K | 1900 K | 2425 K |
| --- | --- | --- | --- | --- | --- |
| 0.05 | 0.007 | 0.021 | 0.033 | 0.048 | 0.063 |
| 0.10 | 0.013 | 0.038 | 0.064 | 0.100 | 0.140 |
| 0.15 | 0.009 | 0.027 | 0.048 | 0.083 | 0.132 |
| 0.25 | 0.007 | 0.020 | 0.035 | 0.053 | 0.075 |
| 0.45 | 0.008 | 0.026 | 0.044 | 0.068 | 0.090 |
| 0.75 | 0.007 | 0.021 | 0.038 | 0.061 | 0.095 |
| 1.35 | 0.007 | 0.021 | 0.035 | 0.063 | 0.099 |
| 2.30 | 0.008 | 0.019 | 0.038 | 0.063 | 0.091 |
| 4.00 | 0.007 | 0.021 | 0.039 | 0.062 | 0.092 |
| 6.00 | 0.008 | 0.022 | 0.039 | 0.063 | 0.090 |
| 8.00 | 0.009 | 0.022 | 0.040 | 0.062 | 0.091 |
| 10.00 | 0.008 | 0.022 | 0.039 | 0.062 | 0.092 |
| 12.00 | 0.009 | 0.023 | 0.038 | 0.064 | 0.086 |
| 14.00 | 0.008 | 0.020 | 0.041 | 0.061 | 0.086 |
| 16.00 | 0.008 | 0.021 | 0.040 | 0.062 | 0.091 |

U is the variance of an atom's position along one direction, for the atoms that kept to one site, with their mean position over each picosecond within 1 Å of it, and B = 8π²U is the thermal factor that diffraction would measure. Their errors are from the scatter among copies of one site, and from how far the run was off its temperature, and are doubled, since the copies don't move independently. The counts and the furthest move compare an atom's mean position in the last picosecond with that in the first, so they leave out vibration and fast turning. D is a sixth of the slope of the mean squared displacement, between a tenth and four tenths of the run. It is resolved if it's over three times its error, from resampling the atoms, and ten atoms went beyond 2 Å, or if it's over twice its error and five went beyond 6 Å. The element then diffuses if two went beyond 6 Å, and otherwise D is an upper limit. Short of that, it changes place if any atom went beyond 2 Å, and strays if over a quarter of its atoms didn't keep to one site. Otherwise it vibrates, off its site if half its atoms ended over 0.5 Å from any.

| T (K) | Element | Atoms | Kept one site | Median from a site (Å) | U (Å²) | B (Å²) | Over 2 Å | Over 6 Å | Furthest (Å) | D (cm²/s) | Verdict |
| --- | --- | --- | --- | --- | --- | --- | --- | --- | --- | --- | --- |
| 300 | O | 162 | 162 | 0.01 | 0.0025 ± 0.0001 | 0.20 ± 0.01 | 0 | 0 | 0.0 | not resolved | vibrates |
| 300 | Si | 18 | 18 | 0.00 | 0.0015 ± 0.0001 | 0.12 ± 0.01 | 0 | 0 | 0.0 | not resolved | vibrates |
| 300 | Ti | 9 | 9 | 0.00 | 0.0023 ± 0.0001 | 0.18 ± 0.01 | 0 | 0 | 0.0 | not resolved | vibrates |
| 300 | Re | 54 | 54 | 0.00 | 0.0013 ± 0.0001 | 0.10 ± 0.01 | 0 | 0 | 0.0 | not resolved | vibrates |
| 825 | O | 162 | 162 | 0.02 | 0.0070 ± 0.0003 | 0.55 ± 0.03 | 0 | 0 | 0.1 | not resolved | vibrates |
| 825 | Si | 18 | 18 | 0.01 | 0.0045 ± 0.0002 | 0.36 ± 0.02 | 0 | 0 | 0.0 | not resolved | vibrates |
| 825 | Ti | 9 | 9 | 0.01 | 0.0064 ± 0.0004 | 0.51 ± 0.03 | 0 | 0 | 0.0 | not resolved | vibrates |
| 825 | Re | 54 | 54 | 0.01 | 0.0038 ± 0.0002 | 0.30 ± 0.02 | 0 | 0 | 0.0 | not resolved | vibrates |
| 1350 | O | 162 | 162 | 0.02 | 0.0121 ± 0.0003 | 0.95 ± 0.03 | 0 | 0 | 0.1 | not resolved | vibrates |
| 1350 | Si | 18 | 18 | 0.01 | 0.0081 ± 0.0002 | 0.64 ± 0.02 | 0 | 0 | 0.0 | not resolved | vibrates |
| 1350 | Ti | 9 | 9 | 0.01 | 0.0111 ± 0.0005 | 0.88 ± 0.04 | 0 | 0 | 0.0 | not resolved | vibrates |
| 1350 | Re | 54 | 54 | 0.01 | 0.0064 ± 0.0002 | 0.50 ± 0.01 | 0 | 0 | 0.0 | not resolved | vibrates |
| 1900 | O | 162 | 162 | 0.03 | 0.0179 ± 0.0001 | 1.42 ± 0.01 | 0 | 0 | 0.1 | not resolved | vibrates |
| 1900 | Si | 18 | 18 | 0.02 | 0.0127 ± 0.0002 | 1.01 ± 0.02 | 0 | 0 | 0.0 | not resolved | vibrates |
| 1900 | Ti | 9 | 9 | 0.03 | 0.0180 ± 0.0007 | 1.42 ± 0.06 | 0 | 0 | 0.1 | not resolved | vibrates |
| 1900 | Re | 54 | 54 | 0.02 | 0.0103 ± 0.0002 | 0.81 ± 0.01 | 0 | 0 | 0.1 | not resolved | vibrates |
| 2425 | O | 162 | 162 | 0.04 | 0.0254 ± 0.0005 | 2.01 ± 0.04 | 0 | 0 | 0.1 | not resolved | vibrates |
| 2425 | Si | 18 | 18 | 0.03 | 0.0190 ± 0.0005 | 1.50 ± 0.04 | 0 | 0 | 0.1 | not resolved | vibrates |
| 2425 | Ti | 9 | 9 | 0.03 | 0.0260 ± 0.0008 | 2.05 ± 0.06 | 0 | 0 | 0.1 | not resolved | vibrates |
| 2425 | Re | 54 | 54 | 0.03 | 0.0153 ± 0.0004 | 1.21 ± 0.03 | 0 | 0 | 0.1 | not resolved | vibrates |

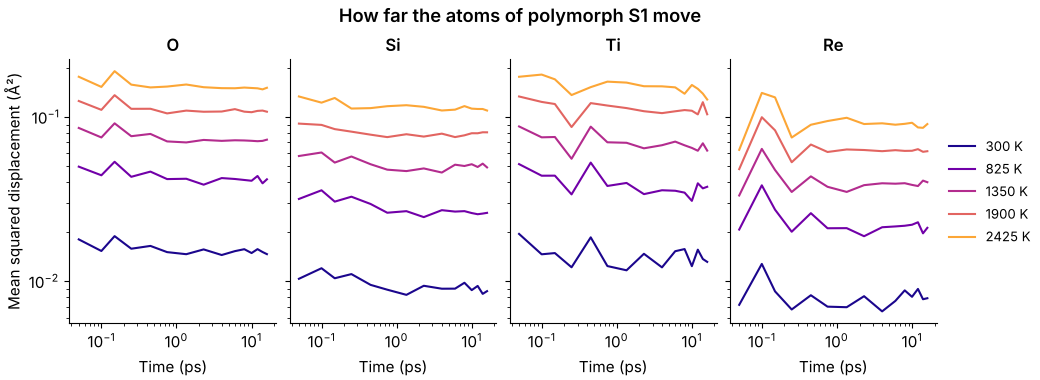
Each element's mean squared displacement against time in polymorph S1, with no defects put in. A level line is bounded motion, such as vibration or a group's turning, and one that keeps rising is hopping, diffusion or the sliding of layers or chains.

### Radial distributions

g(r) is the density of one element's atoms at a distance r from another's, over their mean density. It was gathered in the mean cell in steps of 0.05 Å, and is printed in steps of 0.1 Å from the first that isn't empty.

At 300 K:

| r (Å) | O–O | O–Si | O–Ti | O–Re | Si–Si | Si–Ti | Si–Re | Ti–Ti | Ti–Re | Re–Re |
| --- | --- | --- | --- | --- | --- | --- | --- | --- | --- | --- |
| 1.65 | 0 | 1.43 | 0 | 0 | 0 | 0 | 0 | 0 | 0 | 0 |
| 1.75 | 0 | 16.93 | 0.04 | 0 | 0 | 0 | 0 | 0 | 0 | 0 |
| 1.85 | 0 | 3.59 | 4.88 | 0.03 | 0 | 0 | 0 | 0 | 0 | 0 |
| 1.95 | 0 | 0.02 | 11.52 | 8.06 | 0 | 0 | 0 | 0 | 0 | 0 |
| 2.05 | 0 | 0 | 1.78 | 8.73 | 0 | 0 | 0 | 0 | 0 | 0 |
| 2.15 | 0 | 0 | 0.02 | 0.14 | 0 | 0 | 0 | 0 | 0 | 0 |
| 2.25 | 0 | 0 | 0 | 0 | 0 | 0 | 0 | 0 | 0 | 0 |
| 2.35 | 0.25 | 0 | 0 | 0 | 0 | 0 | 0 | 0 | 0 | 0 |
| 2.45 | 2.63 | 0 | 0 | 0 | 0 | 0 | 0 | 0 | 0 | 0 |
| 2.55 | 2.54 | 0 | 0 | 0 | 0 | 0 | 0 | 0 | 0 | 0.51 |
| 2.65 | 2.54 | 0 | 0 | 0 | 0 | 0 | 0 | 0 | 0 | 10.18 |
| 2.75 | 4.61 | 0 | 0 | 0 | 0 | 0 | 0 | 0 | 0 | 3.60 |
| 2.85 | 3.62 | 0 | 0 | 0 | 0 | 0 | 0 | 0 | 0 | 0.01 |
| 2.95 | 1.75 | 0 | 0 | 0 | 0 | 0 | 0 | 0 | 0 | 0 |
| 3.05 | 0.55 | 0 | 0.02 | 0.01 | 0 | 0 | 0 | 0 | 0 | 0 |
| 3.15 | 0.01 | 0.05 | 0.25 | 0.66 | 0 | 0 | 0 | 0 | 0 | 0 |
| 3.25 | 0 | 1.13 | 1.65 | 3.32 | 0 | 0 | 0 | 0 | 0 | 0 |
| 3.35 | 0 | 3.26 | 2.82 | 2.09 | 0 | 0 | 1.02 | 0 | 0.01 | 0 |
| 3.45 | 0.20 | 1.50 | 1.23 | 0.29 | 0 | 0 | 20.70 | 0 | 0.27 | 0 |
| 3.55 | 0.40 | 0.18 | 0.13 | 1.05 | 0 | 0 | 11.71 | 0 | 10.05 | 0 |
| 3.65 | 0.22 | 0.92 | 0.01 | 1.88 | 0 | 0 | 0.25 | 0 | 18.27 | 0 |
| 3.75 | 0.77 | 2.38 | 0.21 | 0.47 | 0 | 0 | 0 | 0 | 2.51 | 0 |
| 3.85 | 1.03 | 1.27 | 1.51 | 0.23 | 0 | 0 | 0 | 0 | 0.02 | 0 |
| 3.95 | 1.11 | 0.16 | 2.11 | 0.80 | 0 | 0 | 0 | 0 | 0 | 0 |
| 4.05 | 0.82 | 0.10 | 0.67 | 0.88 | 0 | 0 | 0 | 0 | 0 | 0 |
| 4.15 | 0.05 | 2.18 | 1.45 | 1.92 | 0 | 0 | 0 | 0 | 0 | 0 |
| 4.25 | 0 | 4.35 | 3.74 | 2.44 | 0 | 0 | 0 | 0 | 0 | 0 |
| 4.35 | 0.10 | 0.96 | 2.03 | 2.71 | 0.37 | 0 | 0 | 0.05 | 0 | 0.18 |
| 4.45 | 0.76 | 0.02 | 0.21 | 1.88 | 3.54 | 0.02 | 0 | 2.60 | 0 | 1.57 |
| 4.55 | 2.40 | 0.16 | 0.01 | 0.39 | 9.32 | 0.69 | 0 | 17.26 | 0 | 3.01 |
| 4.65 | 3.33 | 1.76 | 0.01 | 0.12 | 17.44 | 5.32 | 0 | 27.52 | 0 | 6.28 |
| 4.75 | 2.47 | 1.13 | 0.39 | 0.59 | 3.00 | 3.19 | 0 | 9.10 | 0 | 0.79 |
| 4.85 | 1.12 | 0.05 | 1.79 | 0.28 | 0.03 | 0.13 | 0 | 0.66 | 0 | 0.49 |
| 4.95 | 0.27 | 0 | 0.67 | 0.02 | 0 | 0 | 0 | 0 | 0 | 0.42 |
| 5.05 | 0.35 | 0 | 0.02 | 0.32 | 0 | 0 | 0 | 0 | 0 | 0.09 |
| 5.15 | 1.15 | 0.01 | 0 | 1.33 | 0 | 0 | 0 | 0 | 0 | 2.23 |
| 5.25 | 2.23 | 0.63 | 0 | 0.96 | 0 | 0 | 0 | 0 | 0 | 3.15 |
| 5.35 | 1.29 | 2.83 | 0.27 | 0.83 | 0 | 0 | 0 | 0 | 0 | 2.68 |
| 5.45 | 0.75 | 1.57 | 2.08 | 0.94 | 0 | 0 | 0 | 0 | 0 | 0.58 |
| 5.55 | 0.92 | 2.48 | 2.54 | 0.67 | 0 | 0 | 0 | 0 | 0 | 1.38 |
| 5.65 | 0.44 | 2.20 | 2.36 | 1.46 | 0 | 0 | 0.42 | 0 | 0.02 | 0.68 |
| 5.75 | 0.21 | 0.44 | 1.52 | 1.72 | 0 | 0 | 6.16 | 0 | 1.18 | 0.01 |
| 5.85 | 0.59 | 0.02 | 1.18 | 1.30 | 0 | 0 | 5.32 | 0 | 6.20 | 0 |
| 5.95 | 0.83 | 0.12 | 0.70 | 0.70 | 0 | 0 | 0.28 | 0 | 4.10 | 0 |

At 825 K:

| r (Å) | O–O | O–Si | O–Ti | O–Re | Si–Si | Si–Ti | Si–Re | Ti–Ti | Ti–Re | Re–Re |
| --- | --- | --- | --- | --- | --- | --- | --- | --- | --- | --- |
| 1.55 | 0 | 0.09 | 0 | 0 | 0 | 0 | 0 | 0 | 0 | 0 |
| 1.65 | 0 | 3.67 | 0 | 0 | 0 | 0 | 0 | 0 | 0 | 0 |
| 1.75 | 0 | 11.55 | 0.78 | 0 | 0 | 0 | 0 | 0 | 0 | 0 |
| 1.85 | 0 | 5.73 | 5.53 | 0.66 | 0 | 0 | 0 | 0 | 0 | 0 |
| 1.95 | 0 | 0.89 | 7.82 | 7.25 | 0 | 0 | 0 | 0 | 0 | 0 |
| 2.05 | 0 | 0.04 | 3.41 | 7.62 | 0 | 0 | 0 | 0 | 0 | 0 |
| 2.15 | 0 | 0 | 0.67 | 1.41 | 0 | 0 | 0 | 0 | 0 | 0 |
| 2.25 | 0.07 | 0 | 0.05 | 0.07 | 0 | 0 | 0 | 0 | 0 | 0 |
| 2.35 | 0.67 | 0 | 0 | 0 | 0 | 0 | 0 | 0 | 0 | 0 |
| 2.45 | 2.07 | 0 | 0 | 0 | 0 | 0 | 0 | 0 | 0 | 0.04 |
| 2.55 | 2.73 | 0 | 0 | 0 | 0 | 0 | 0 | 0 | 0 | 1.69 |
| 2.65 | 2.95 | 0 | 0 | 0 | 0 | 0 | 0 | 0 | 0 | 7.05 |
| 2.75 | 3.69 | 0 | 0 | 0 | 0 | 0 | 0 | 0 | 0 | 4.80 |
| 2.85 | 3.20 | 0 | 0 | 0 | 0 | 0 | 0 | 0 | 0 | 0.73 |
| 2.95 | 2.04 | 0 | 0.03 | 0.02 | 0 | 0 | 0 | 0 | 0 | 0.02 |
| 3.05 | 0.95 | 0.04 | 0.13 | 0.19 | 0 | 0 | 0 | 0 | 0 | 0 |
| 3.15 | 0.19 | 0.39 | 0.67 | 1.07 | 0 | 0 | 0 | 0 | 0 | 0 |
| 3.25 | 0.02 | 1.28 | 1.44 | 2.23 | 0 | 0 | 0.21 | 0 | 0 | 0 |
| 3.35 | 0.03 | 2.08 | 1.78 | 1.98 | 0 | 0 | 3.69 | 0 | 0.10 | 0 |
| 3.45 | 0.21 | 1.60 | 1.38 | 1.06 | 0 | 0 | 14.48 | 0 | 1.93 | 0 |
| 3.55 | 0.39 | 0.94 | 0.61 | 1.06 | 0 | 0 | 12.42 | 0 | 9.54 | 0 |
| 3.65 | 0.41 | 1.16 | 0.25 | 1.25 | 0 | 0 | 2.80 | 0 | 12.78 | 0 |
| 3.75 | 0.59 | 1.55 | 0.57 | 0.84 | 0 | 0 | 0.18 | 0 | 5.94 | 0 |
| 3.85 | 0.82 | 1.20 | 1.14 | 0.51 | 0 | 0 | 0 | 0 | 0.92 | 0 |
| 3.95 | 1.04 | 0.56 | 1.44 | 0.64 | 0 | 0 | 0 | 0 | 0.03 | 0 |
| 4.05 | 0.80 | 0.70 | 1.32 | 1.02 | 0 | 0 | 0 | 0 | 0 | 0 |
| 4.15 | 0.28 | 1.91 | 1.81 | 1.63 | 0 | 0 | 0 | 0.05 | 0 | 0 |
| 4.25 | 0.10 | 2.84 | 2.46 | 2.29 | 0.09 | 0 | 0 | 0.05 | 0 | 0.06 |
| 4.35 | 0.28 | 1.74 | 2.02 | 2.51 | 0.96 | 0.01 | 0 | 0.67 | 0 | 0.39 |
| 4.45 | 0.97 | 0.51 | 0.84 | 1.87 | 4.04 | 0.24 | 0 | 5.12 | 0 | 1.26 |
| 4.55 | 2.01 | 0.44 | 0.19 | 0.82 | 8.82 | 1.55 | 0 | 14.50 | 0 | 3.15 |
| 4.65 | 2.69 | 1.20 | 0.11 | 0.32 | 11.87 | 3.53 | 0 | 18.38 | 0 | 4.59 |
| 4.75 | 2.34 | 1.12 | 0.58 | 0.39 | 6.52 | 2.98 | 0 | 13.61 | 0 | 2.27 |
| 4.85 | 1.42 | 0.33 | 1.13 | 0.30 | 1.33 | 1.00 | 0 | 4.42 | 0 | 0.60 |
| 4.95 | 0.69 | 0.03 | 0.83 | 0.15 | 0.16 | 0.07 | 0 | 0.49 | 0 | 0.37 |
| 5.05 | 0.62 | 0.01 | 0.24 | 0.42 | 0 | 0.01 | 0 | 0.04 | 0 | 0.53 |
| 5.15 | 1.10 | 0.15 | 0.04 | 1.02 | 0 | 0 | 0 | 0 | 0 | 1.74 |
| 5.25 | 1.58 | 0.87 | 0.09 | 1.01 | 0 | 0 | 0 | 0 | 0 | 2.79 |
| 5.35 | 1.43 | 1.92 | 0.62 | 0.85 | 0 | 0 | 0 | 0 | 0 | 2.46 |
| 5.45 | 1.00 | 2.00 | 1.55 | 0.85 | 0 | 0 | 0 | 0 | 0 | 1.43 |
| 5.55 | 0.76 | 2.11 | 2.30 | 0.90 | 0 | 0 | 0.11 | 0 | 0.03 | 1.03 |
| 5.65 | 0.54 | 1.95 | 2.14 | 1.24 | 0 | 0 | 1.14 | 0 | 0.26 | 0.72 |
| 5.75 | 0.41 | 0.95 | 1.69 | 1.55 | 0 | 0 | 4.16 | 0 | 1.74 | 0.21 |
| 5.85 | 0.56 | 0.27 | 1.25 | 1.35 | 0 | 0 | 4.75 | 0 | 3.97 | 0.02 |
| 5.95 | 0.76 | 0.28 | 0.77 | 0.77 | 0 | 0 | 1.80 | 0 | 4.10 | 0 |

At 1350 K:

| r (Å) | O–O | O–Si | O–Ti | O–Re | Si–Si | Si–Ti | Si–Re | Ti–Ti | Ti–Re | Re–Re |
| --- | --- | --- | --- | --- | --- | --- | --- | --- | --- | --- |
| 1.55 | 0 | 0.33 | 0 | 0 | 0 | 0 | 0 | 0 | 0 | 0 |
| 1.65 | 0 | 4.44 | 0.09 | 0 | 0 | 0 | 0 | 0 | 0 | 0 |
| 1.75 | 0 | 9.13 | 1.30 | 0.04 | 0 | 0 | 0 | 0 | 0 | 0 |
| 1.85 | 0 | 5.90 | 5.19 | 1.36 | 0 | 0 | 0 | 0 | 0 | 0 |
| 1.95 | 0 | 1.77 | 6.30 | 6.29 | 0 | 0 | 0 | 0 | 0 | 0 |
| 2.05 | 0 | 0.35 | 3.83 | 6.65 | 0 | 0 | 0 | 0 | 0 | 0 |
| 2.15 | 0.01 | 0.05 | 1.28 | 2.37 | 0 | 0 | 0 | 0 | 0 | 0 |
| 2.25 | 0.19 | 0.01 | 0.24 | 0.35 | 0 | 0 | 0 | 0 | 0 | 0 |
| 2.35 | 0.84 | 0 | 0.06 | 0.03 | 0 | 0 | 0 | 0 | 0 | 0 |
| 2.45 | 1.79 | 0 | 0 | 0 | 0 | 0 | 0 | 0 | 0 | 0.21 |
| 2.55 | 2.67 | 0 | 0 | 0 | 0 | 0 | 0 | 0 | 0 | 2.13 |
| 2.65 | 3.06 | 0 | 0 | 0 | 0 | 0 | 0 | 0 | 0 | 5.47 |
| 2.75 | 3.28 | 0 | 0.01 | 0 | 0 | 0 | 0 | 0 | 0 | 4.70 |
| 2.85 | 2.93 | 0 | 0.02 | 0 | 0 | 0 | 0 | 0 | 0 | 1.60 |
| 2.95 | 2.13 | 0.02 | 0.11 | 0.07 | 0 | 0 | 0 | 0 | 0 | 0.21 |
| 3.05 | 1.20 | 0.15 | 0.30 | 0.35 | 0 | 0 | 0 | 0 | 0 | 0.04 |
| 3.15 | 0.43 | 0.46 | 0.75 | 1.04 | 0 | 0 | 0.04 | 0 | 0 | 0.01 |
| 3.25 | 0.11 | 1.15 | 1.24 | 1.73 | 0 | 0 | 0.63 | 0 | 0.04 | 0 |
| 3.35 | 0.07 | 1.68 | 1.37 | 1.85 | 0 | 0 | 4.37 | 0 | 0.45 | 0 |
| 3.45 | 0.21 | 1.63 | 1.21 | 1.41 | 0 | 0 | 11.42 | 0 | 2.98 | 0 |
| 3.55 | 0.36 | 1.28 | 0.84 | 1.13 | 0 | 0 | 11.50 | 0 | 8.10 | 0 |
| 3.65 | 0.44 | 1.22 | 0.56 | 1.09 | 0 | 0 | 4.80 | 0 | 10.35 | 0 |
| 3.75 | 0.56 | 1.26 | 0.78 | 0.89 | 0 | 0 | 1.02 | 0 | 6.68 | 0 |
| 3.85 | 0.75 | 1.13 | 0.99 | 0.68 | 0 | 0 | 0.11 | 0 | 2.28 | 0 |
| 3.95 | 0.92 | 0.83 | 1.24 | 0.68 | 0 | 0 | 0.02 | 0 | 0.46 | 0 |
| 4.05 | 0.77 | 0.92 | 1.45 | 0.98 | 0 | 0 | 0 | 0 | 0.08 | 0 |
| 4.15 | 0.44 | 1.71 | 1.80 | 1.49 | 0.04 | 0 | 0 | 0.05 | 0 | 0.01 |
| 4.25 | 0.24 | 2.19 | 2.00 | 2.06 | 0.22 | 0 | 0 | 0.41 | 0 | 0.13 |
| 4.35 | 0.42 | 1.79 | 1.73 | 2.33 | 1.45 | 0.10 | 0 | 2.00 | 0 | 0.45 |
| 4.45 | 0.95 | 1.01 | 1.12 | 1.89 | 3.64 | 0.83 | 0 | 6.12 | 0 | 1.24 |
| 4.55 | 1.74 | 0.69 | 0.56 | 1.12 | 7.44 | 1.78 | 0 | 11.72 | 0 | 2.59 |
| 4.65 | 2.27 | 0.98 | 0.34 | 0.55 | 9.30 | 2.58 | 0 | 13.11 | 0 | 3.81 |
| 4.75 | 2.18 | 0.98 | 0.56 | 0.36 | 7.69 | 2.31 | 0 | 12.86 | 0 | 2.79 |
| 4.85 | 1.62 | 0.49 | 0.88 | 0.30 | 3.15 | 1.37 | 0 | 7.51 | 0 | 1.20 |
| 4.95 | 1.02 | 0.16 | 0.77 | 0.25 | 0.83 | 0.41 | 0 | 3.07 | 0 | 0.51 |
| 5.05 | 0.83 | 0.06 | 0.39 | 0.45 | 0.10 | 0.11 | 0 | 0.51 | 0 | 0.72 |
| 5.15 | 1.05 | 0.26 | 0.15 | 0.83 | 0 | 0.01 | 0 | 0.07 | 0 | 1.50 |
| 5.25 | 1.33 | 0.81 | 0.23 | 0.97 | 0 | 0 | 0 | 0.03 | 0 | 2.31 |
| 5.35 | 1.34 | 1.55 | 0.67 | 0.89 | 0 | 0 | 0.01 | 0 | 0 | 2.35 |
| 5.45 | 1.10 | 1.91 | 1.34 | 0.85 | 0 | 0 | 0.02 | 0 | 0.01 | 1.76 |
| 5.55 | 0.84 | 1.94 | 1.91 | 0.92 | 0 | 0 | 0.22 | 0 | 0.08 | 1.16 |
| 5.65 | 0.61 | 1.81 | 1.98 | 1.15 | 0 | 0 | 1.17 | 0 | 0.51 | 0.76 |
| 5.75 | 0.50 | 1.25 | 1.71 | 1.40 | 0 | 0 | 3.20 | 0 | 1.62 | 0.33 |
| 5.85 | 0.55 | 0.59 | 1.40 | 1.32 | 0 | 0 | 4.01 | 0 | 3.13 | 0.08 |
| 5.95 | 0.70 | 0.42 | 0.93 | 0.92 | 0 | 0 | 2.58 | 0 | 3.25 | 0.01 |

At 1900 K:

| r (Å) | O–O | O–Si | O–Ti | O–Re | Si–Si | Si–Ti | Si–Re | Ti–Ti | Ti–Re | Re–Re |
| --- | --- | --- | --- | --- | --- | --- | --- | --- | --- | --- |
| 1.45 | 0 | 0.02 | 0 | 0 | 0 | 0 | 0 | 0 | 0 | 0 |
| 1.55 | 0 | 0.68 | 0 | 0 | 0 | 0 | 0 | 0 | 0 | 0 |
| 1.65 | 0 | 4.72 | 0.22 | 0.01 | 0 | 0 | 0 | 0 | 0 | 0 |
| 1.75 | 0 | 7.53 | 1.80 | 0.12 | 0 | 0 | 0 | 0 | 0 | 0 |
| 1.85 | 0 | 5.46 | 4.67 | 1.81 | 0 | 0 | 0 | 0 | 0 | 0 |
| 1.95 | 0 | 2.48 | 5.26 | 5.74 | 0 | 0 | 0 | 0 | 0 | 0 |
| 2.05 | 0 | 0.80 | 3.70 | 5.83 | 0 | 0 | 0 | 0 | 0 | 0 |
| 2.15 | 0.05 | 0.21 | 1.76 | 2.73 | 0 | 0 | 0 | 0 | 0 | 0 |
| 2.25 | 0.27 | 0.04 | 0.68 | 0.77 | 0 | 0 | 0 | 0 | 0 | 0 |
| 2.35 | 0.89 | 0.02 | 0.15 | 0.15 | 0 | 0 | 0 | 0 | 0 | 0.02 |
| 2.45 | 1.75 | 0.01 | 0.05 | 0.02 | 0 | 0 | 0 | 0 | 0 | 0.47 |
| 2.55 | 2.50 | 0 | 0.02 | 0 | 0 | 0 | 0 | 0 | 0 | 2.16 |
| 2.65 | 2.96 | 0 | 0 | 0 | 0 | 0 | 0 | 0 | 0 | 4.61 |
| 2.75 | 3.05 | 0 | 0.03 | 0 | 0 | 0 | 0 | 0 | 0 | 4.23 |
| 2.85 | 2.80 | 0.01 | 0.07 | 0.02 | 0 | 0 | 0 | 0 | 0 | 1.91 |
| 2.95 | 2.15 | 0.05 | 0.16 | 0.13 | 0 | 0 | 0 | 0 | 0 | 0.74 |
| 3.05 | 1.37 | 0.20 | 0.39 | 0.43 | 0 | 0 | 0.02 | 0 | 0 | 0.18 |
| 3.15 | 0.63 | 0.59 | 0.71 | 0.94 | 0 | 0 | 0.18 | 0 | 0 | 0.06 |
| 3.25 | 0.24 | 1.02 | 1.01 | 1.52 | 0 | 0 | 1.25 | 0 | 0.17 | 0.01 |
| 3.35 | 0.14 | 1.39 | 1.24 | 1.69 | 0 | 0 | 4.58 | 0 | 1.15 | 0 |
| 3.45 | 0.23 | 1.58 | 1.13 | 1.46 | 0 | 0 | 9.40 | 0 | 3.16 | 0 |
| 3.55 | 0.33 | 1.41 | 0.89 | 1.25 | 0 | 0 | 9.88 | 0 | 7.09 | 0 |
| 3.65 | 0.45 | 1.32 | 0.84 | 1.11 | 0 | 0 | 5.91 | 0 | 8.37 | 0 |
| 3.75 | 0.56 | 1.20 | 0.85 | 0.95 | 0 | 0 | 2.22 | 0 | 6.57 | 0 |
| 3.85 | 0.68 | 1.08 | 1.03 | 0.76 | 0 | 0 | 0.52 | 0 | 3.57 | 0 |
| 3.95 | 0.79 | 0.92 | 1.25 | 0.74 | 0.01 | 0.02 | 0.10 | 0 | 1.18 | 0 |
| 4.05 | 0.75 | 1.05 | 1.37 | 0.95 | 0.04 | 0 | 0.02 | 0.06 | 0.29 | 0.01 |
| 4.15 | 0.54 | 1.47 | 1.66 | 1.38 | 0.16 | 0 | 0 | 0.27 | 0.06 | 0.05 |
| 4.25 | 0.41 | 1.83 | 1.69 | 1.83 | 0.49 | 0.06 | 0 | 1.14 | 0 | 0.20 |
| 4.35 | 0.52 | 1.76 | 1.51 | 2.12 | 1.70 | 0.25 | 0 | 2.48 | 0 | 0.50 |
| 4.45 | 0.95 | 1.25 | 1.26 | 1.89 | 3.67 | 0.86 | 0 | 5.06 | 0 | 1.16 |
| 4.55 | 1.51 | 0.97 | 0.81 | 1.33 | 5.88 | 1.62 | 0 | 9.33 | 0 | 2.28 |
| 4.65 | 1.95 | 0.90 | 0.60 | 0.78 | 7.58 | 1.99 | 0 | 11.39 | 0 | 3.05 |
| 4.75 | 2.00 | 0.89 | 0.65 | 0.45 | 7.17 | 2.30 | 0 | 11.16 | 0 | 2.85 |
| 4.85 | 1.69 | 0.60 | 0.76 | 0.31 | 4.61 | 1.58 | 0 | 8.71 | 0 | 1.73 |
| 4.95 | 1.28 | 0.27 | 0.65 | 0.31 | 1.86 | 0.56 | 0 | 5.15 | 0 | 0.90 |
| 5.05 | 1.03 | 0.17 | 0.48 | 0.48 | 0.60 | 0.30 | 0 | 1.99 | 0 | 0.86 |
| 5.15 | 1.08 | 0.33 | 0.29 | 0.72 | 0.19 | 0.05 | 0 | 0.53 | 0 | 1.39 |
| 5.25 | 1.21 | 0.81 | 0.36 | 0.89 | 0.02 | 0 | 0 | 0.20 | 0 | 1.95 |
| 5.35 | 1.24 | 1.29 | 0.68 | 0.90 | 0 | 0 | 0.01 | 0.07 | 0 | 2.15 |
| 5.45 | 1.10 | 1.69 | 1.29 | 0.88 | 0 | 0 | 0.08 | 0 | 0.04 | 1.87 |
| 5.55 | 0.91 | 1.82 | 1.55 | 0.92 | 0 | 0 | 0.33 | 0 | 0.18 | 1.35 |
| 5.65 | 0.67 | 1.67 | 1.71 | 1.07 | 0 | 0 | 1.15 | 0 | 0.60 | 0.85 |
| 5.75 | 0.59 | 1.36 | 1.68 | 1.26 | 0 | 0 | 2.51 | 0 | 1.58 | 0.46 |
| 5.85 | 0.57 | 0.90 | 1.45 | 1.28 | 0 | 0 | 3.12 | 0 | 2.45 | 0.17 |
| 5.95 | 0.63 | 0.60 | 1.10 | 1.03 | 0.01 | 0 | 2.79 | 0 | 2.58 | 0.05 |

At 2425 K:

| r (Å) | O–O | O–Si | O–Ti | O–Re | Si–Si | Si–Ti | Si–Re | Ti–Ti | Ti–Re | Re–Re |
| --- | --- | --- | --- | --- | --- | --- | --- | --- | --- | --- |
| 1.45 | 0 | 0.06 | 0 | 0 | 0 | 0 | 0 | 0 | 0 | 0 |
| 1.55 | 0 | 1.16 | 0.06 | 0 | 0 | 0 | 0 | 0 | 0 | 0 |
| 1.65 | 0 | 4.62 | 0.33 | 0.01 | 0 | 0 | 0 | 0 | 0 | 0 |
| 1.75 | 0 | 6.72 | 1.81 | 0.26 | 0 | 0 | 0 | 0 | 0 | 0 |
| 1.85 | 0 | 5.03 | 4.49 | 2.22 | 0 | 0 | 0 | 0 | 0 | 0 |
| 1.95 | 0 | 2.59 | 4.58 | 5.13 | 0 | 0 | 0 | 0 | 0 | 0 |
| 2.05 | 0.02 | 1.25 | 3.49 | 5.13 | 0 | 0 | 0 | 0 | 0 | 0 |
| 2.15 | 0.09 | 0.37 | 1.91 | 2.92 | 0 | 0 | 0 | 0 | 0 | 0 |
| 2.25 | 0.36 | 0.17 | 0.99 | 1.17 | 0 | 0 | 0 | 0 | 0 | 0 |
| 2.35 | 0.94 | 0.07 | 0.41 | 0.33 | 0 | 0 | 0 | 0 | 0 | 0.15 |
| 2.45 | 1.71 | 0.02 | 0.17 | 0.09 | 0 | 0 | 0 | 0 | 0 | 0.74 |
| 2.55 | 2.40 | 0 | 0.04 | 0.02 | 0 | 0 | 0 | 0 | 0 | 2.37 |
| 2.65 | 2.84 | 0 | 0.03 | 0.01 | 0 | 0 | 0 | 0 | 0 | 3.62 |
| 2.75 | 2.84 | 0.01 | 0.06 | 0.02 | 0 | 0 | 0 | 0 | 0 | 3.54 |
| 2.85 | 2.60 | 0.04 | 0.11 | 0.06 | 0 | 0 | 0 | 0 | 0 | 2.25 |
| 2.95 | 2.13 | 0.08 | 0.22 | 0.18 | 0 | 0 | 0 | 0 | 0.01 | 1.06 |
| 3.05 | 1.46 | 0.29 | 0.42 | 0.48 | 0 | 0 | 0.03 | 0 | 0.03 | 0.43 |
| 3.15 | 0.85 | 0.55 | 0.63 | 0.88 | 0 | 0 | 0.30 | 0 | 0.08 | 0.20 |
| 3.25 | 0.41 | 0.87 | 0.94 | 1.31 | 0 | 0 | 1.55 | 0 | 0.32 | 0.07 |
| 3.35 | 0.26 | 1.32 | 1.05 | 1.51 | 0 | 0 | 4.58 | 0 | 1.17 | 0.01 |
| 3.45 | 0.25 | 1.45 | 1.08 | 1.49 | 0 | 0 | 8.06 | 0 | 3.69 | 0 |
| 3.55 | 0.33 | 1.43 | 0.98 | 1.32 | 0 | 0 | 8.61 | 0 | 6.13 | 0 |
| 3.65 | 0.42 | 1.32 | 0.96 | 1.14 | 0 | 0 | 6.40 | 0 | 7.43 | 0 |
| 3.75 | 0.52 | 1.29 | 0.94 | 0.95 | 0 | 0 | 3.14 | 0 | 6.19 | 0 |
| 3.85 | 0.63 | 1.07 | 1.02 | 0.85 | 0 | 0 | 1.13 | 0 | 3.88 | 0 |
| 3.95 | 0.74 | 0.97 | 1.20 | 0.84 | 0 | 0 | 0.34 | 0.06 | 1.88 | 0 |
| 4.05 | 0.73 | 1.11 | 1.40 | 0.98 | 0.10 | 0 | 0.09 | 0.41 | 0.76 | 0.02 |
| 4.15 | 0.60 | 1.39 | 1.52 | 1.28 | 0.23 | 0.04 | 0.02 | 0.39 | 0.20 | 0.08 |
| 4.25 | 0.51 | 1.58 | 1.46 | 1.66 | 0.70 | 0.10 | 0 | 1.05 | 0.07 | 0.20 |
| 4.35 | 0.62 | 1.63 | 1.49 | 1.89 | 1.86 | 0.44 | 0 | 2.82 | 0.01 | 0.60 |
| 4.45 | 0.92 | 1.37 | 1.23 | 1.80 | 3.02 | 0.85 | 0 | 5.77 | 0 | 1.23 |
| 4.55 | 1.33 | 1.14 | 0.95 | 1.43 | 5.16 | 1.33 | 0 | 8.05 | 0 | 1.93 |
| 4.65 | 1.73 | 1.00 | 0.75 | 0.98 | 6.97 | 1.93 | 0 | 9.00 | 0 | 2.47 |
| 4.75 | 1.82 | 0.87 | 0.72 | 0.62 | 6.34 | 2.05 | 0 | 10.58 | 0 | 2.51 |
| 4.85 | 1.69 | 0.62 | 0.76 | 0.40 | 4.64 | 1.49 | 0 | 7.09 | 0 | 2.05 |
| 4.95 | 1.44 | 0.37 | 0.62 | 0.36 | 2.88 | 0.94 | 0 | 5.87 | 0 | 1.31 |
| 5.05 | 1.23 | 0.27 | 0.48 | 0.49 | 1.57 | 0.37 | 0 | 3.48 | 0 | 1.15 |
| 5.15 | 1.16 | 0.41 | 0.37 | 0.66 | 0.46 | 0.09 | 0 | 1.91 | 0 | 1.43 |
| 5.25 | 1.16 | 0.73 | 0.50 | 0.82 | 0.13 | 0.04 | 0 | 0.87 | 0 | 1.70 |
| 5.35 | 1.16 | 1.18 | 0.72 | 0.84 | 0.03 | 0.01 | 0.03 | 0.23 | 0.04 | 1.96 |
| 5.45 | 1.09 | 1.53 | 1.06 | 0.87 | 0 | 0 | 0.13 | 0.16 | 0.08 | 1.83 |
| 5.55 | 0.93 | 1.67 | 1.44 | 0.94 | 0 | 0 | 0.41 | 0.03 | 0.26 | 1.47 |
| 5.65 | 0.77 | 1.58 | 1.60 | 1.07 | 0 | 0 | 1.08 | 0 | 0.70 | 1.00 |
| 5.75 | 0.61 | 1.38 | 1.55 | 1.16 | 0 | 0 | 1.96 | 0 | 1.26 | 0.60 |
| 5.85 | 0.59 | 1.06 | 1.40 | 1.18 | 0 | 0 | 2.66 | 0 | 1.92 | 0.28 |
| 5.95 | 0.63 | 0.80 | 1.18 | 1.07 | 0.03 | 0.01 | 2.48 | 0 | 2.28 | 0.10 |

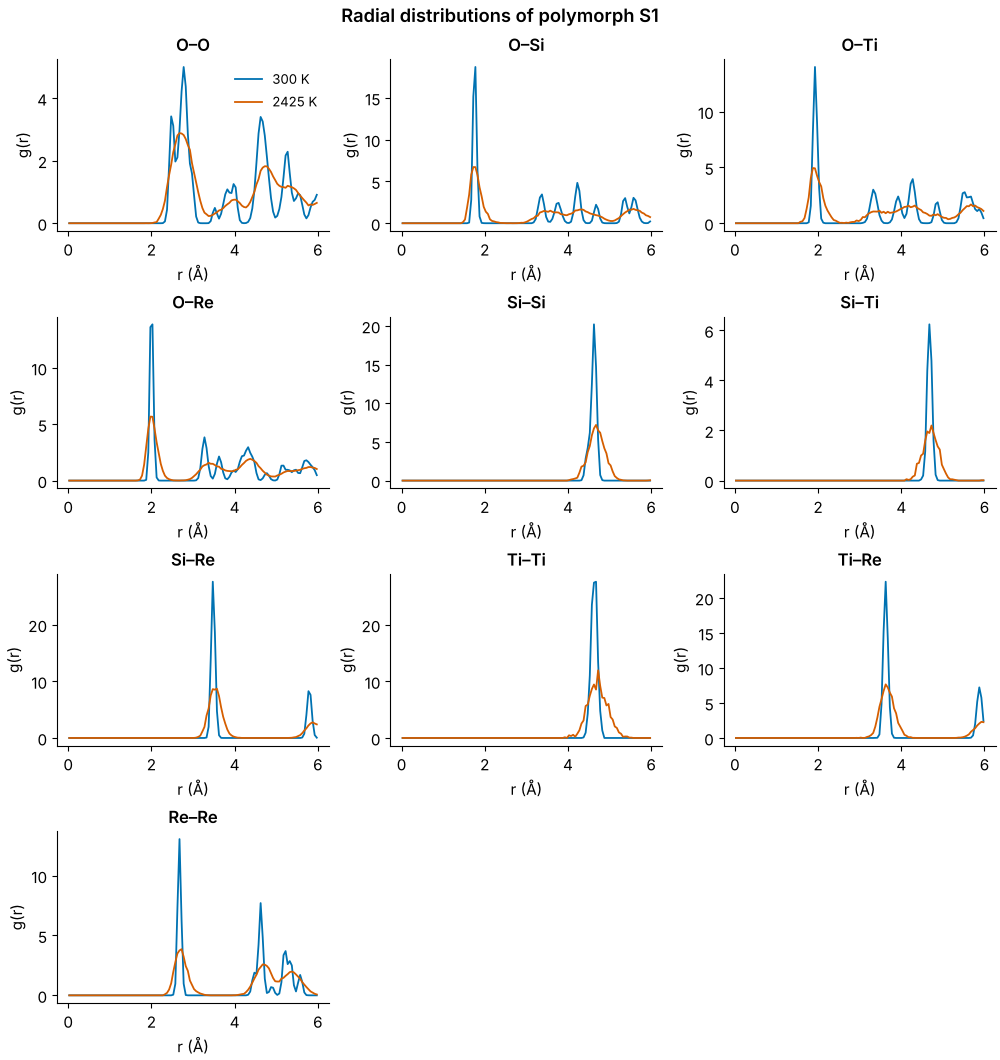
The radial distribution of each pair of elements in polymorph S1, at 300 and 2425 K.

The number of neighbours is the integral of 4πr²ρ g(r) out to the minimum after the first peak, on the finer steps. A peak under 0.8 doesn't count, and a pair is left out unless g(r), smoothed, then falls to under 1 and under 0.6 of the peak within the range gathered.

| T (K) | Pair | Peak (Å) | Height | Minimum (Å) | Of the second round the first | Of the first round the second |
| --- | --- | --- | --- | --- | --- | --- |
| 300 | O–O | 2.78 | 5.0 | 3.30 | 12.00 | 12.00 |
| 825 | O–O | 2.78 | 3.7 | 3.30 | 12.00 | 12.00 |
| 1350 | O–O | 2.73 | 3.3 | 3.35 | 12.02 | 12.02 |
| 1900 | O–O | 2.73 | 3.1 | 3.40 | 12.07 | 12.07 |
| 2425 | O–O | 2.68 | 2.9 | 3.45 | 12.19 | 12.19 |
| 300 | O–Si | 1.78 | 18.7 | 2.15 | 0.67 | 6.00 |
| 825 | O–Si | 1.73 | 11.6 | 2.25 | 0.67 | 6.00 |
| 1350 | O–Si | 1.78 | 9.3 | 2.45 | 0.67 | 6.00 |
| 1900 | O–Si | 1.78 | 7.7 | 2.65 | 0.67 | 6.00 |
| 2425 | O–Si | 1.73 | 6.7 | 2.70 | 0.67 | 6.00 |
| 300 | O–Ti | 1.93 | 14.0 | 2.30 | 0.33 | 6.00 |
| 825 | O–Ti | 1.93 | 8.7 | 2.50 | 0.33 | 6.00 |
| 1350 | O–Ti | 1.93 | 6.7 | 2.55 | 0.33 | 6.00 |
| 1900 | O–Ti | 1.98 | 5.4 | 2.65 | 0.33 | 6.00 |
| 2425 | O–Ti | 1.88 | 4.9 | 2.65 | 0.33 | 6.00 |
| 300 | O–Re | 2.02 | 13.9 | 2.35 | 2.00 | 6.00 |
| 825 | O–Re | 1.98 | 9.5 | 2.50 | 2.00 | 6.00 |
| 1350 | O–Re | 2.02 | 7.7 | 2.60 | 2.00 | 6.00 |
| 1900 | O–Re | 1.98 | 6.5 | 2.65 | 2.00 | 6.00 |
| 2425 | O–Re | 1.98 | 5.7 | 2.70 | 2.00 | 6.00 |
| 300 | Si–Si | 4.62 | 20.2 | 5.00 | 7.00 | 7.00 |
| 825 | Si–Si | 4.67 | 12.3 | 5.15 | 7.00 | 7.00 |
| 1350 | Si–Si | 4.67 | 9.5 | 5.25 | 7.00 | 7.00 |
| 1900 | Si–Si | 4.62 | 7.9 | 5.40 | 7.00 | 7.00 |
| 2425 | Si–Si | 4.67 | 7.2 | 5.55 | 7.00 | 7.00 |
| 300 | Si–Ti | 4.67 | 6.2 | 5.05 | 1.00 | 2.00 |
| 825 | Si–Ti | 4.67 | 4.0 | 5.20 | 1.00 | 2.00 |
| 1350 | Si–Ti | 4.67 | 2.9 | 5.35 | 1.00 | 2.00 |
| 1900 | Si–Ti | 4.78 | 2.4 | 5.35 | 1.00 | 2.00 |
| 2425 | Si–Ti | 4.73 | 2.2 | 5.50 | 1.00 | 2.00 |
| 300 | Si–Re | 3.48 | 27.6 | 3.85 | 12.00 | 4.00 |
| 825 | Si–Re | 3.48 | 17.1 | 4.00 | 12.00 | 4.00 |
| 1350 | Si–Re | 3.53 | 13.1 | 4.10 | 12.00 | 4.00 |
| 1900 | Si–Re | 3.53 | 10.6 | 4.30 | 12.00 | 4.00 |
| 2425 | Si–Re | 3.58 | 8.7 | 4.40 | 12.00 | 4.00 |
| 300 | Ti–Ti | 4.67 | 27.6 | 5.00 | 6.00 | 6.00 |
| 825 | Ti–Ti | 4.67 | 19.4 | 5.20 | 6.00 | 6.00 |
| 1350 | Ti–Ti | 4.67 | 13.5 | 5.40 | 6.00 | 6.00 |
| 1900 | Ti–Ti | 4.62 | 12.6 | 5.55 | 6.00 | 6.00 |
| 2425 | Ti–Ti | 4.73 | 12.0 | 5.70 | 6.00 | 6.00 |
| 300 | Ti–Re | 3.62 | 22.3 | 4.00 | 12.00 | 2.00 |
| 825 | Ti–Re | 3.62 | 13.6 | 4.15 | 12.00 | 2.00 |
| 1350 | Ti–Re | 3.62 | 10.7 | 4.35 | 12.00 | 2.00 |
| 1900 | Ti–Re | 3.62 | 8.5 | 4.50 | 12.00 | 2.00 |
| 2425 | Ti–Re | 3.62 | 7.7 | 4.50 | 12.00 | 2.00 |
| 300 | Re–Re | 2.68 | 13.1 | 3.00 | 3.00 | 3.00 |
| 825 | Re–Re | 2.68 | 7.7 | 3.15 | 3.00 | 3.00 |
| 1350 | Re–Re | 2.68 | 6.0 | 3.30 | 3.00 | 3.00 |
| 1900 | Re–Re | 2.68 | 4.9 | 3.40 | 3.00 | 3.00 |
| 2425 | Re–Re | 2.73 | 3.9 | 3.55 | 3.00 | 3.00 |

### Vibrational spectra

Each element's spectrum is the power of the Fourier transform of its velocities, in overlapping windows of 4 ps, with the frequencies corrected for the time step. For comparison the 729 harmonic modes of the same box were found at 0 K by finite displacements, up to 28.1 THz, and none is imaginary beyond 0.3i THz. The difference between the two is from expansion and anharmonic motion.

The spectrum of O in 1/THz, smoothed by a Gaussian of σ = 0.30 THz, up to 32.2 THz and without the empty rows:

| THz | Harmonic | 300 K | 825 K | 1350 K | 1900 K | 2425 K |
| --- | --- | --- | --- | --- | --- | --- |
| 0.25 | 0.001 | 0.000 | 0.000 | 0.000 | 0.000 | 0.000 |
| 1.75 | 0.000 | 0.000 | 0.000 | 0.000 | 0.000 | 0.001 |
| 2.25 | 0.000 | 0.000 | 0.000 | 0.001 | 0.002 | 0.003 |
| 2.75 | 0.001 | 0.002 | 0.003 | 0.003 | 0.005 | 0.005 |
| 3.25 | 0.006 | 0.006 | 0.008 | 0.006 | 0.009 | 0.009 |
| 3.75 | 0.009 | 0.008 | 0.011 | 0.009 | 0.010 | 0.009 |
| 4.25 | 0.009 | 0.008 | 0.009 | 0.009 | 0.011 | 0.011 |
| 4.75 | 0.008 | 0.010 | 0.009 | 0.010 | 0.012 | 0.012 |
| 5.25 | 0.011 | 0.011 | 0.012 | 0.011 | 0.011 | 0.009 |
| 5.75 | 0.009 | 0.009 | 0.010 | 0.009 | 0.008 | 0.006 |
| 6.25 | 0.007 | 0.008 | 0.008 | 0.007 | 0.005 | 0.005 |
| 6.75 | 0.008 | 0.009 | 0.007 | 0.005 | 0.005 | 0.008 |
| 7.25 | 0.006 | 0.007 | 0.006 | 0.008 | 0.010 | 0.013 |
| 7.75 | 0.010 | 0.013 | 0.012 | 0.013 | 0.014 | 0.017 |
| 8.25 | 0.013 | 0.012 | 0.011 | 0.013 | 0.018 | 0.028 |
| 8.75 | 0.007 | 0.011 | 0.016 | 0.026 | 0.035 | 0.047 |
| 9.25 | 0.031 | 0.042 | 0.045 | 0.055 | 0.058 | 0.069 |
| 9.75 | 0.068 | 0.074 | 0.081 | 0.079 | 0.078 | 0.077 |
| 10.25 | 0.093 | 0.090 | 0.089 | 0.079 | 0.081 | 0.074 |
| 10.75 | 0.081 | 0.082 | 0.079 | 0.071 | 0.073 | 0.065 |
| 11.25 | 0.072 | 0.076 | 0.064 | 0.053 | 0.053 | 0.052 |
| 11.75 | 0.036 | 0.042 | 0.041 | 0.040 | 0.044 | 0.049 |
| 12.25 | 0.039 | 0.038 | 0.042 | 0.042 | 0.044 | 0.051 |
| 12.75 | 0.039 | 0.041 | 0.045 | 0.040 | 0.050 | 0.063 |
| 13.25 | 0.029 | 0.031 | 0.038 | 0.048 | 0.068 | 0.078 |
| 13.75 | 0.031 | 0.041 | 0.053 | 0.071 | 0.083 | 0.088 |
| 14.25 | 0.063 | 0.073 | 0.076 | 0.095 | 0.089 | 0.090 |
| 14.75 | 0.098 | 0.099 | 0.101 | 0.098 | 0.081 | 0.083 |
| 15.25 | 0.123 | 0.099 | 0.086 | 0.072 | 0.072 | 0.076 |
| 15.75 | 0.065 | 0.057 | 0.052 | 0.060 | 0.072 | 0.072 |
| 16.25 | 0.041 | 0.045 | 0.050 | 0.065 | 0.064 | 0.067 |
| 16.75 | 0.042 | 0.052 | 0.058 | 0.058 | 0.061 | 0.069 |
| 17.25 | 0.046 | 0.052 | 0.053 | 0.062 | 0.070 | 0.067 |
| 17.75 | 0.045 | 0.060 | 0.064 | 0.073 | 0.063 | 0.056 |
| 18.25 | 0.075 | 0.081 | 0.076 | 0.057 | 0.050 | 0.050 |
| 18.75 | 0.102 | 0.067 | 0.043 | 0.040 | 0.049 | 0.046 |
| 19.25 | 0.029 | 0.018 | 0.029 | 0.048 | 0.051 | 0.042 |
| 19.75 | 0.003 | 0.021 | 0.051 | 0.055 | 0.050 | 0.038 |
| 20.25 | 0.035 | 0.062 | 0.061 | 0.053 | 0.043 | 0.035 |
| 20.75 | 0.077 | 0.068 | 0.054 | 0.048 | 0.035 | 0.034 |
| 21.25 | 0.059 | 0.049 | 0.051 | 0.037 | 0.031 | 0.036 |
| 21.75 | 0.043 | 0.044 | 0.042 | 0.026 | 0.033 | 0.038 |
| 22.25 | 0.045 | 0.047 | 0.025 | 0.028 | 0.039 | 0.035 |
| 22.75 | 0.051 | 0.023 | 0.021 | 0.044 | 0.041 | 0.029 |
| 23.25 | 0.009 | 0.011 | 0.040 | 0.053 | 0.035 | 0.023 |
| 23.75 | 0.011 | 0.036 | 0.058 | 0.044 | 0.026 | 0.019 |
| 24.25 | 0.064 | 0.063 | 0.050 | 0.029 | 0.020 | 0.017 |
| 24.75 | 0.072 | 0.057 | 0.033 | 0.018 | 0.017 | 0.015 |
| 25.25 | 0.051 | 0.033 | 0.020 | 0.015 | 0.017 | 0.014 |
| 25.75 | 0.028 | 0.022 | 0.012 | 0.018 | 0.017 | 0.012 |
| 26.25 | 0.016 | 0.009 | 0.016 | 0.019 | 0.013 | 0.010 |
| 26.75 | 0.003 | 0.011 | 0.022 | 0.015 | 0.010 | 0.009 |
| 27.25 | 0.012 | 0.029 | 0.016 | 0.009 | 0.008 | 0.008 |
| 27.75 | 0.045 | 0.022 | 0.008 | 0.007 | 0.007 | 0.008 |
| 28.25 | 0.015 | 0.006 | 0.005 | 0.006 | 0.007 | 0.007 |
| 28.75 | 0.001 | 0.003 | 0.004 | 0.005 | 0.006 | 0.006 |
| 29.25 | 0.000 | 0.002 | 0.004 | 0.005 | 0.005 | 0.005 |
| 29.75 | 0.000 | 0.001 | 0.003 | 0.004 | 0.004 | 0.004 |
| 30.25 | 0.000 | 0.001 | 0.003 | 0.003 | 0.003 | 0.004 |
| 30.75 | 0.000 | 0.001 | 0.002 | 0.003 | 0.003 | 0.003 |
| 31.25 | 0.000 | 0.001 | 0.002 | 0.002 | 0.003 | 0.003 |
| 31.75 | 0.000 | 0.001 | 0.001 | 0.002 | 0.002 | 0.002 |
| 32.25 | 0.000 | 0.001 | 0.001 | 0.002 | 0.002 | 0.002 |

The spectrum of Si in 1/THz, smoothed by a Gaussian of σ = 0.30 THz, up to 32.2 THz and without the empty rows:

| THz | Harmonic | 300 K | 825 K | 1350 K | 1900 K | 2425 K |
| --- | --- | --- | --- | --- | --- | --- |
| 0.25 | 0.002 | 0.000 | 0.000 | 0.000 | 0.000 | 0.000 |
| 1.75 | 0.000 | 0.000 | 0.000 | 0.000 | 0.001 | 0.001 |
| 2.25 | 0.000 | 0.000 | 0.000 | 0.001 | 0.003 | 0.005 |
| 2.75 | 0.002 | 0.003 | 0.004 | 0.004 | 0.008 | 0.009 |
| 3.25 | 0.008 | 0.008 | 0.011 | 0.009 | 0.012 | 0.014 |
| 3.75 | 0.011 | 0.010 | 0.016 | 0.012 | 0.013 | 0.013 |
| 4.25 | 0.008 | 0.008 | 0.010 | 0.008 | 0.012 | 0.015 |
| 4.75 | 0.005 | 0.006 | 0.007 | 0.009 | 0.013 | 0.017 |
| 5.25 | 0.007 | 0.007 | 0.009 | 0.010 | 0.014 | 0.016 |
| 5.75 | 0.007 | 0.007 | 0.012 | 0.013 | 0.016 | 0.012 |
| 6.25 | 0.010 | 0.013 | 0.017 | 0.016 | 0.011 | 0.011 |
| 6.75 | 0.019 | 0.022 | 0.015 | 0.008 | 0.007 | 0.013 |
| 7.25 | 0.008 | 0.008 | 0.005 | 0.005 | 0.010 | 0.019 |
| 7.75 | 0.002 | 0.003 | 0.005 | 0.008 | 0.016 | 0.030 |
| 8.25 | 0.004 | 0.005 | 0.009 | 0.014 | 0.029 | 0.049 |
| 8.75 | 0.009 | 0.014 | 0.022 | 0.034 | 0.049 | 0.064 |
| 9.25 | 0.036 | 0.048 | 0.049 | 0.056 | 0.058 | 0.067 |
| 9.75 | 0.057 | 0.058 | 0.063 | 0.057 | 0.059 | 0.069 |
| 10.25 | 0.044 | 0.046 | 0.053 | 0.053 | 0.067 | 0.077 |
| 10.75 | 0.048 | 0.055 | 0.066 | 0.059 | 0.070 | 0.067 |
| 11.25 | 0.056 | 0.061 | 0.048 | 0.039 | 0.047 | 0.062 |
| 11.75 | 0.012 | 0.017 | 0.019 | 0.025 | 0.054 | 0.084 |
| 12.25 | 0.007 | 0.012 | 0.024 | 0.041 | 0.081 | 0.122 |
| 12.75 | 0.015 | 0.022 | 0.046 | 0.074 | 0.130 | 0.154 |
| 13.25 | 0.017 | 0.033 | 0.096 | 0.157 | 0.196 | 0.166 |
| 13.75 | 0.067 | 0.117 | 0.208 | 0.243 | 0.217 | 0.142 |
| 14.25 | 0.233 | 0.274 | 0.265 | 0.256 | 0.157 | 0.104 |
| 14.75 | 0.356 | 0.310 | 0.237 | 0.170 | 0.090 | 0.074 |
| 15.25 | 0.278 | 0.193 | 0.126 | 0.085 | 0.057 | 0.064 |
| 15.75 | 0.120 | 0.078 | 0.047 | 0.043 | 0.058 | 0.069 |
| 16.25 | 0.028 | 0.036 | 0.027 | 0.052 | 0.074 | 0.068 |
| 16.75 | 0.015 | 0.021 | 0.054 | 0.088 | 0.075 | 0.057 |
| 17.25 | 0.015 | 0.067 | 0.102 | 0.093 | 0.059 | 0.044 |
| 17.75 | 0.132 | 0.166 | 0.104 | 0.063 | 0.042 | 0.032 |
| 18.25 | 0.183 | 0.118 | 0.064 | 0.034 | 0.029 | 0.025 |
| 18.75 | 0.070 | 0.044 | 0.026 | 0.020 | 0.021 | 0.018 |
| 19.25 | 0.011 | 0.009 | 0.012 | 0.015 | 0.015 | 0.013 |
| 19.75 | 0.000 | 0.004 | 0.010 | 0.011 | 0.012 | 0.011 |
| 20.25 | 0.002 | 0.005 | 0.009 | 0.008 | 0.009 | 0.008 |
| 20.75 | 0.004 | 0.004 | 0.006 | 0.006 | 0.007 | 0.008 |
| 21.25 | 0.001 | 0.002 | 0.004 | 0.004 | 0.006 | 0.008 |
| 21.75 | 0.001 | 0.002 | 0.003 | 0.004 | 0.007 | 0.008 |
| 22.25 | 0.001 | 0.001 | 0.003 | 0.006 | 0.008 | 0.008 |
| 22.75 | 0.001 | 0.001 | 0.004 | 0.010 | 0.009 | 0.007 |
| 23.25 | 0.000 | 0.003 | 0.012 | 0.013 | 0.008 | 0.006 |
| 23.75 | 0.004 | 0.012 | 0.018 | 0.011 | 0.007 | 0.005 |
| 24.25 | 0.023 | 0.021 | 0.016 | 0.007 | 0.005 | 0.005 |
| 24.75 | 0.026 | 0.020 | 0.009 | 0.005 | 0.004 | 0.004 |
| 25.25 | 0.021 | 0.009 | 0.005 | 0.003 | 0.004 | 0.004 |
| 25.75 | 0.006 | 0.003 | 0.003 | 0.003 | 0.003 | 0.004 |
| 26.25 | 0.002 | 0.002 | 0.002 | 0.003 | 0.003 | 0.003 |
| 26.75 | 0.002 | 0.001 | 0.002 | 0.002 | 0.003 | 0.003 |
| 27.25 | 0.001 | 0.001 | 0.002 | 0.002 | 0.002 | 0.003 |
| 27.75 | 0.001 | 0.001 | 0.002 | 0.002 | 0.002 | 0.002 |
| 28.25 | 0.000 | 0.001 | 0.001 | 0.002 | 0.002 | 0.002 |
| 28.75 | 0.000 | 0.000 | 0.001 | 0.001 | 0.002 | 0.002 |
| 29.25 | 0.000 | 0.000 | 0.001 | 0.001 | 0.001 | 0.002 |
| 29.75 | 0.000 | 0.000 | 0.001 | 0.001 | 0.001 | 0.002 |
| 30.25 | 0.000 | 0.000 | 0.001 | 0.001 | 0.001 | 0.002 |
| 30.75 | 0.000 | 0.000 | 0.001 | 0.001 | 0.001 | 0.002 |
| 31.25 | 0.000 | 0.000 | 0.000 | 0.001 | 0.001 | 0.002 |
| 31.75 | 0.000 | 0.000 | 0.000 | 0.001 | 0.001 | 0.002 |
| 32.25 | 0.000 | 0.000 | 0.000 | 0.001 | 0.001 | 0.001 |

The spectrum of Ti in 1/THz, smoothed by a Gaussian of σ = 0.30 THz, up to 32.2 THz and without the empty rows:

| THz | Harmonic | 300 K | 825 K | 1350 K | 1900 K | 2425 K |
| --- | --- | --- | --- | --- | --- | --- |
| 0.25 | 0.003 | 0.000 | 0.000 | 0.000 | 0.000 | 0.000 |
| 1.25 | 0.000 | 0.000 | 0.000 | 0.000 | 0.001 | 0.001 |
| 1.75 | 0.000 | 0.000 | 0.000 | 0.000 | 0.001 | 0.003 |
| 2.25 | 0.000 | 0.000 | 0.001 | 0.002 | 0.006 | 0.011 |
| 2.75 | 0.003 | 0.006 | 0.011 | 0.011 | 0.021 | 0.027 |
| 3.25 | 0.027 | 0.022 | 0.039 | 0.032 | 0.041 | 0.045 |
| 3.75 | 0.043 | 0.028 | 0.045 | 0.040 | 0.041 | 0.045 |
| 4.25 | 0.028 | 0.023 | 0.027 | 0.034 | 0.050 | 0.055 |
| 4.75 | 0.028 | 0.031 | 0.032 | 0.046 | 0.064 | 0.056 |
| 5.25 | 0.049 | 0.044 | 0.056 | 0.062 | 0.065 | 0.046 |
| 5.75 | 0.088 | 0.083 | 0.089 | 0.071 | 0.048 | 0.043 |
| 6.25 | 0.120 | 0.099 | 0.075 | 0.044 | 0.041 | 0.074 |
| 6.75 | 0.061 | 0.052 | 0.044 | 0.045 | 0.092 | 0.167 |
| 7.25 | 0.039 | 0.067 | 0.091 | 0.159 | 0.217 | 0.252 |
| 7.75 | 0.198 | 0.249 | 0.242 | 0.274 | 0.230 | 0.182 |
| 8.25 | 0.263 | 0.237 | 0.163 | 0.139 | 0.132 | 0.127 |
| 8.75 | 0.030 | 0.051 | 0.072 | 0.105 | 0.136 | 0.135 |
| 9.25 | 0.087 | 0.106 | 0.143 | 0.167 | 0.154 | 0.132 |
| 9.75 | 0.204 | 0.199 | 0.180 | 0.167 | 0.133 | 0.094 |
| 10.25 | 0.187 | 0.189 | 0.148 | 0.120 | 0.088 | 0.073 |
| 10.75 | 0.104 | 0.100 | 0.096 | 0.080 | 0.072 | 0.077 |
| 11.25 | 0.082 | 0.081 | 0.093 | 0.084 | 0.075 | 0.070 |
| 11.75 | 0.088 | 0.095 | 0.102 | 0.082 | 0.065 | 0.057 |
| 12.25 | 0.114 | 0.083 | 0.077 | 0.065 | 0.053 | 0.045 |
| 12.75 | 0.061 | 0.058 | 0.057 | 0.046 | 0.036 | 0.030 |
| 13.25 | 0.042 | 0.034 | 0.029 | 0.022 | 0.020 | 0.021 |
| 13.75 | 0.009 | 0.009 | 0.011 | 0.012 | 0.014 | 0.017 |
| 14.25 | 0.002 | 0.004 | 0.008 | 0.011 | 0.011 | 0.013 |
| 14.75 | 0.004 | 0.005 | 0.009 | 0.010 | 0.011 | 0.011 |
| 15.25 | 0.005 | 0.005 | 0.007 | 0.008 | 0.008 | 0.009 |
| 15.75 | 0.002 | 0.003 | 0.004 | 0.005 | 0.006 | 0.007 |
| 16.25 | 0.001 | 0.002 | 0.003 | 0.004 | 0.005 | 0.006 |
| 16.75 | 0.000 | 0.001 | 0.002 | 0.003 | 0.004 | 0.005 |
| 17.25 | 0.000 | 0.001 | 0.002 | 0.003 | 0.004 | 0.005 |
| 17.75 | 0.000 | 0.001 | 0.001 | 0.002 | 0.004 | 0.005 |
| 18.25 | 0.000 | 0.000 | 0.001 | 0.002 | 0.004 | 0.005 |
| 18.75 | 0.000 | 0.000 | 0.001 | 0.003 | 0.005 | 0.005 |
| 19.25 | 0.000 | 0.001 | 0.002 | 0.004 | 0.005 | 0.004 |
| 19.75 | 0.000 | 0.002 | 0.004 | 0.005 | 0.005 | 0.004 |
| 20.25 | 0.003 | 0.005 | 0.005 | 0.005 | 0.003 | 0.003 |
| 20.75 | 0.005 | 0.004 | 0.004 | 0.004 | 0.002 | 0.002 |
| 21.25 | 0.003 | 0.003 | 0.004 | 0.002 | 0.002 | 0.002 |
| 21.75 | 0.002 | 0.002 | 0.002 | 0.001 | 0.002 | 0.002 |
| 22.25 | 0.001 | 0.002 | 0.001 | 0.001 | 0.002 | 0.002 |
| 22.75 | 0.002 | 0.001 | 0.001 | 0.001 | 0.002 | 0.002 |
| 23.25 | 0.000 | 0.000 | 0.001 | 0.001 | 0.001 | 0.002 |
| 23.75 | 0.000 | 0.001 | 0.002 | 0.001 | 0.001 | 0.001 |
| 24.25 | 0.001 | 0.001 | 0.002 | 0.001 | 0.001 | 0.001 |
| 24.75 | 0.001 | 0.002 | 0.001 | 0.001 | 0.001 | 0.001 |
| 25.25 | 0.002 | 0.001 | 0.001 | 0.001 | 0.001 | 0.001 |
| 25.75 | 0.001 | 0.000 | 0.001 | 0.001 | 0.001 | 0.001 |
| 26.25 | 0.000 | 0.000 | 0.000 | 0.001 | 0.001 | 0.001 |
| 26.75 | 0.000 | 0.000 | 0.000 | 0.001 | 0.001 | 0.001 |
| 27.25 | 0.000 | 0.000 | 0.000 | 0.001 | 0.001 | 0.001 |
| 27.75 | 0.000 | 0.000 | 0.000 | 0.001 | 0.001 | 0.001 |
| 28.25 | 0.000 | 0.000 | 0.000 | 0.001 | 0.001 | 0.001 |
| 28.75 | 0.000 | 0.000 | 0.000 | 0.001 | 0.001 | 0.001 |
| 29.25 | 0.000 | 0.000 | 0.000 | 0.001 | 0.001 | 0.001 |
| 29.75 | 0.000 | 0.000 | 0.000 | 0.001 | 0.001 | 0.001 |
| 30.25 | 0.000 | 0.000 | 0.000 | 0.000 | 0.001 | 0.001 |
| 30.75 | 0.000 | 0.000 | 0.000 | 0.000 | 0.001 | 0.001 |

The spectrum of Re in 1/THz, smoothed by a Gaussian of σ = 0.30 THz, up to 32.2 THz and without the empty rows:

| THz | Harmonic | 300 K | 825 K | 1350 K | 1900 K | 2425 K |
| --- | --- | --- | --- | --- | --- | --- |
| 0.25 | 0.013 | 0.000 | 0.000 | 0.000 | 0.000 | 0.000 |
| 0.75 | 0.001 | 0.000 | 0.000 | 0.000 | 0.001 | 0.001 |
| 1.25 | 0.000 | 0.000 | 0.000 | 0.000 | 0.001 | 0.003 |
| 1.75 | 0.000 | 0.000 | 0.000 | 0.001 | 0.004 | 0.010 |
| 2.25 | 0.000 | 0.002 | 0.004 | 0.009 | 0.024 | 0.042 |
| 2.75 | 0.020 | 0.029 | 0.041 | 0.046 | 0.077 | 0.088 |
| 3.25 | 0.090 | 0.085 | 0.114 | 0.104 | 0.143 | 0.165 |
| 3.75 | 0.143 | 0.126 | 0.176 | 0.170 | 0.190 | 0.207 |
| 4.25 | 0.172 | 0.158 | 0.158 | 0.183 | 0.229 | 0.296 |
| 4.75 | 0.173 | 0.222 | 0.197 | 0.249 | 0.302 | 0.360 |
| 5.25 | 0.260 | 0.273 | 0.278 | 0.303 | 0.322 | 0.296 |
| 5.75 | 0.250 | 0.239 | 0.282 | 0.276 | 0.245 | 0.146 |
| 6.25 | 0.211 | 0.220 | 0.233 | 0.216 | 0.111 | 0.049 |
| 6.75 | 0.207 | 0.226 | 0.159 | 0.099 | 0.034 | 0.025 |
| 7.25 | 0.099 | 0.089 | 0.052 | 0.033 | 0.022 | 0.023 |
| 7.75 | 0.038 | 0.035 | 0.026 | 0.024 | 0.020 | 0.018 |
| 8.25 | 0.032 | 0.024 | 0.015 | 0.012 | 0.014 | 0.015 |
| 8.75 | 0.005 | 0.007 | 0.007 | 0.010 | 0.015 | 0.017 |
| 9.25 | 0.009 | 0.013 | 0.014 | 0.018 | 0.020 | 0.021 |
| 9.75 | 0.022 | 0.023 | 0.027 | 0.026 | 0.023 | 0.021 |
| 10.25 | 0.032 | 0.028 | 0.025 | 0.021 | 0.019 | 0.018 |
| 10.75 | 0.019 | 0.018 | 0.016 | 0.016 | 0.017 | 0.016 |
| 11.25 | 0.015 | 0.016 | 0.015 | 0.014 | 0.014 | 0.013 |
| 11.75 | 0.011 | 0.012 | 0.013 | 0.012 | 0.011 | 0.011 |
| 12.25 | 0.013 | 0.011 | 0.011 | 0.010 | 0.010 | 0.010 |
| 12.75 | 0.008 | 0.009 | 0.008 | 0.008 | 0.009 | 0.010 |
| 13.25 | 0.005 | 0.005 | 0.006 | 0.009 | 0.011 | 0.012 |
| 13.75 | 0.005 | 0.007 | 0.009 | 0.014 | 0.013 | 0.012 |
| 14.25 | 0.012 | 0.014 | 0.014 | 0.017 | 0.012 | 0.010 |
| 14.75 | 0.021 | 0.019 | 0.017 | 0.015 | 0.009 | 0.008 |
| 15.25 | 0.022 | 0.016 | 0.012 | 0.009 | 0.007 | 0.007 |
| 15.75 | 0.011 | 0.008 | 0.006 | 0.006 | 0.006 | 0.006 |
| 16.25 | 0.004 | 0.004 | 0.004 | 0.005 | 0.005 | 0.005 |
| 16.75 | 0.003 | 0.004 | 0.004 | 0.004 | 0.004 | 0.005 |
| 17.25 | 0.003 | 0.004 | 0.003 | 0.004 | 0.005 | 0.005 |
| 17.75 | 0.003 | 0.004 | 0.004 | 0.005 | 0.005 | 0.005 |
| 18.25 | 0.005 | 0.005 | 0.004 | 0.004 | 0.005 | 0.005 |
| 18.75 | 0.006 | 0.004 | 0.003 | 0.004 | 0.005 | 0.004 |
| 19.25 | 0.002 | 0.001 | 0.003 | 0.005 | 0.005 | 0.004 |
| 19.75 | 0.000 | 0.002 | 0.006 | 0.006 | 0.004 | 0.003 |
| 20.25 | 0.004 | 0.007 | 0.006 | 0.005 | 0.003 | 0.003 |
| 20.75 | 0.009 | 0.007 | 0.005 | 0.004 | 0.003 | 0.003 |
| 21.25 | 0.006 | 0.004 | 0.003 | 0.003 | 0.002 | 0.002 |
| 21.75 | 0.004 | 0.003 | 0.002 | 0.002 | 0.002 | 0.002 |
| 22.25 | 0.003 | 0.002 | 0.001 | 0.002 | 0.002 | 0.002 |
| 22.75 | 0.003 | 0.001 | 0.001 | 0.002 | 0.002 | 0.002 |
| 23.25 | 0.001 | 0.001 | 0.002 | 0.002 | 0.002 | 0.001 |
| 23.75 | 0.000 | 0.001 | 0.002 | 0.002 | 0.001 | 0.001 |
| 24.25 | 0.002 | 0.002 | 0.002 | 0.001 | 0.001 | 0.001 |
| 24.75 | 0.003 | 0.002 | 0.001 | 0.001 | 0.001 | 0.001 |
| 25.25 | 0.001 | 0.001 | 0.001 | 0.001 | 0.001 | 0.001 |
| 25.75 | 0.001 | 0.001 | 0.001 | 0.001 | 0.001 | 0.001 |
| 26.25 | 0.001 | 0.000 | 0.001 | 0.001 | 0.001 | 0.001 |
| 26.75 | 0.000 | 0.000 | 0.001 | 0.001 | 0.001 | 0.001 |
| 27.25 | 0.001 | 0.001 | 0.001 | 0.000 | 0.000 | 0.001 |
| 27.75 | 0.002 | 0.001 | 0.000 | 0.000 | 0.000 | 0.001 |
| 28.25 | 0.001 | 0.000 | 0.000 | 0.000 | 0.000 | 0.000 |

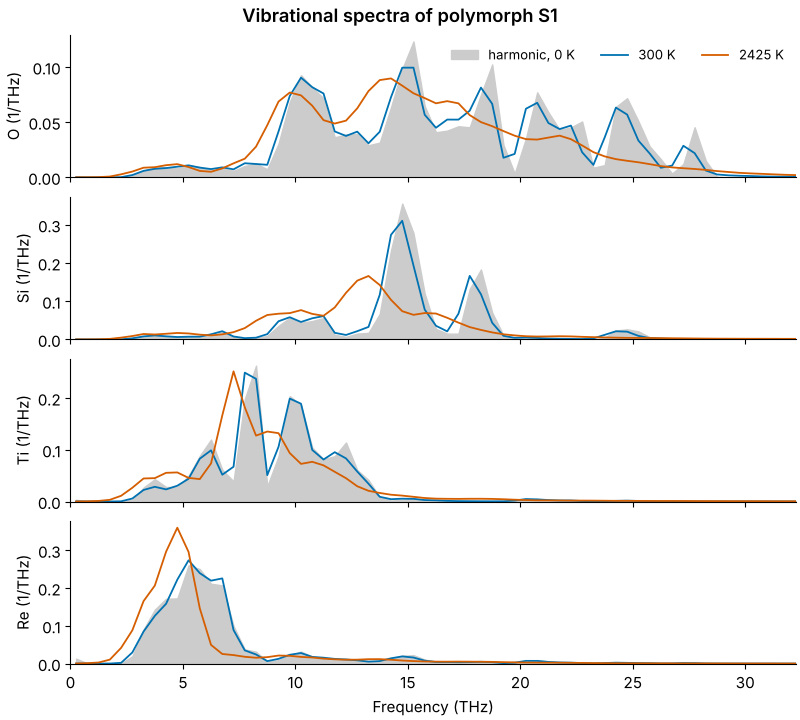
Each element's vibrational spectrum in polymorph S1, from its velocities at 300 and 2425 K, over the harmonic spectrum of the same box at 0 K (grey). Each curve has an area of 1.

Each element's mean frequency is the first moment of its spectrum before smoothing, from 0.2 THz to a quarter above the highest harmonic mode. Broad tails count in it, so it can rise while the peaks fall. The table has it in THz, with the error from the scatter between parts of the run, and its change from the harmonic one.

| Element | Harmonic | 300 K | 825 K | 1350 K | 1900 K | 2425 K |
| --- | --- | --- | --- | --- | --- | --- |
| O | 16.81 | 16.53 ± 0.14 (−1.7%) | 16.34 ± 0.04 (−2.8%) | 16.17 ± 0.09 (−3.8%) | 15.76 ± 0.07 (−6.2%) | 15.35 ± 0.03 (−8.7%) |
| Si | 14.94 | 14.68 ± 0.05 (−1.7%) | 14.29 ± 0.03 (−4.4%) | 14.06 ± 0.03 (−5.9%) | 13.55 ± 0.04 (−9.3%) | 13.09 ± 0.04 (−12.4%) |
| Ti | 9.02 | 9.11 ± 0.08 (+1.0%) | 9.09 ± 0.05 (+0.8%) | 8.99 ± 0.03 (−0.3%) | 8.74 ± 0.05 (−3.1%) | 8.60 ± 0.07 (−4.7%) |
| Re | 6.60 | 6.60 ± 0.04 (+0.0%) | 6.37 ± 0.04 (−3.4%) | 6.31 ± 0.06 (−4.4%) | 5.95 ± 0.04 (−9.9%) | 5.71 ± 0.04 (−13.5%) |

## Surface energies, cleavage and equilibrium shape of TiRe₆Si₂O₁₈, polymorph S1

### Set-up

The slabs are cut from polymorph S1, as DFT relaxed it. Miller indices refer to the conventional P-31m cell with a = 4.617, b = 4.617 and c = 13.925 Å, α = 90.0°, β = 90.0° and γ = 120.0°, and have three indices.

A face's energy γ is what it costs to make a unit of its area, found from a slab with two faces: γ = (E_slab − N e_crystal)/2A, where the slab has N atoms and A is the area of one side. It sets which faces a crystal shows, where it cleaves, and how much small particles or thin films pay for their surface.

The many faces and cuts are ranked first in PET-MAD, an open machine-learned potential trained on r²SCAN, with the D3 dispersion correction added. D3 alone treats Re as Au. The faces tried are the lattice's densest planes and those whose planes of atoms lie furthest apart. Each is cut between every two planes of atoms, through a plane whose atoms can be shared between the two sides, and along the path that breaks the weakest bonds, which needn't be flat. Every slab has the crystal's own composition. The lowest cuts are relaxed with their middle held, first in their own symmetry and then after a random shake of 0.1 Å.

### The ranking in PET-MAD

| Face | Spacing of lattice planes (Å) | Widest empty space between planes of atoms (Å) | Faces of its kind, with their opposites |
| --- | --- | --- | --- |
| (001) | 13.93 | 1.25 | 2 |
| (100) | 4.00 | 1.33 | 6 |
| (101) | 3.84 | 0.28 | 12 |
| (102) | 3.47 | 0.48 | 12 |
| (103) | 3.03 | 0.46 | 12 |
| (104) | 2.63 | 0.66 | 12 |
| (110) | 2.31 | 0.71 | 6 |
| (105) | 2.29 | 0.23 | 12 |
| (2 −1 1) | 2.28 | 0.17 | 6 |
| (111) | 2.28 | 0.18 | 6 |
| (116) | 1.64 | 1.01 | 6 |
| (2 −1 3) | 2.07 | 0.76 | 6 |
| (2 −1 6) | 1.64 | 0.73 | 6 |

For the cuts that were relaxed the program returned the following, with energies in J/m². Each relaxation has at most 90 steps, and a shake is kept only if it gains over 0.02 J/m² and 4%. A result is rejected if an atom moves over 3 Å, atoms come too close, the slab swells by 2.4 Å or its surface energy falls below −0.03 J/m², which may also drop a real reconstruction. Broken bonds are counted for one surface cell, whose area is given. A bond's cutoff is put in the widest gap among that pair's distances in the crystal, between 1.15 and 1.4 times the shortest, which gives 2.55 Å for Re–O, 2.24 Å for Si–O and 2.47 Å for Ti–O.

| Face | Atoms | Area (Å²) | Like sides | Broken bonds | Largest move (Å) | As cut | Relaxed | Shaken |
| --- | --- | --- | --- | --- | --- | --- | --- | --- |
| (103) | 81 | 84.9 | yes | 6 Re–O, 4 Si–O, 2 Ti–O | 0.22 | 2.554 | 1.935 | 1.935 |
| (102) | 81 | 74.1 | yes | 8 Re–O, 4 Si–O, 2 Ti–O | 2.20 | 3.690 | 1.988 | 1.988 |
| (2 −1 6) | 162 | 157.1 | yes | 8 Si–O, 12 Re–O, 4 Ti–O | 0.61 | 3.059 | 2.073 | 2.073 |
| (104) | 108 | 97.9 | no | 6 Re–O, 7 Si–O, 2 Ti–O | 0.47 | 2.743 | 2.096 | 2.096 |
| (102) | 81 | 74.1 | no | 6 Re–O, 4 Si–O, 2 Ti–O | 0.56 | 2.941 | 2.169 | 2.169 |
| (116) | 162 | 157.1 | yes | 8 Si–O, 12 Re–O, 4 Ti–O | 0.24 | 2.774 | 2.201 | 2.201 |
| (2 −1 6) | 162 | 157.1 | no | 14 Re–O, 7 Si–O, 4 Ti–O | 1.30 | 3.208 | 2.229 | 2.229 |
| (110) | 108 | 111.4 | yes | 4 Si–O, 12 Re–O, 2 Ti–O | 0.82 | 3.013 | 2.293 | 2.292 |
| (102) | 81 | 74.1 | no | 8 Re–O, 4 Si–O, 2 Ti–O | 1.50 | 3.786 | 2.332 | 2.332 |
| (101) | 81 | 66.9 | yes | 10 Re–O, 4 Si–O | 2.12 | 4.373 | 2.336 | 2.336 |
| (2 −1 3) | 135 | 124.4 | no | 12 Re–O, 2 Ti–O, 7 Si–O | 1.51 | 3.340 | 2.337 | 2.337 |
| (102) | 81 | 74.1 | yes | 8 Re–O, 2 Ti–O, 2 Si–O | 0.34 | 3.103 | 2.338 | 2.338 |
| (001) | 54 | 36.9 | no | 6 Si–O | 0.13 | 2.783 | 2.347 | 2.347 |
| (103) | 81 | 84.9 | no | 8 Re–O, 3 Si–O, 2 Ti–O | 0.27 | 2.991 | 2.349 | 2.349 |
| (101) | 81 | 66.9 | yes | 6 Re–O, 2 Ti–O, 4 Si–O | 0.52 | 3.277 | 2.350 | 2.350 |
| (111) | 108 | 112.9 | no | 5 Si–O, 12 Re–O, 2 Ti–O | 0.95 | 3.184 | 2.363 | 2.363 |
| (2 −1 1) | 108 | 112.9 | no | 12 Re–O, 2 Ti–O, 5 Si–O | 1.31 | 3.187 | 2.411 | 2.411 |
| (103) | 81 | 84.9 | yes | 10 Re–O, 4 Si–O | 0.46 | 3.443 | 2.415 | 2.414 |
| (101) | 81 | 66.9 | no | 8 Re–O, 3 Si–O, 1 Ti–O | 1.37 | 3.482 | 2.431 | 2.431 |
| (101) | 81 | 66.9 | no | 8 Re–O, 1 Ti–O, 3 Si–O | 1.33 | 3.498 | 2.442 | 2.442 |
| (102) | 81 | 74.1 | yes | 12 Re–O, 2 Ti–O | 1.92 | 4.051 | 2.472 | 2.472 |
| (101) | 81 | 66.9 | no | 8 Re–O, 4 Si–O, 1 Ti–O | 1.62 | 3.754 | 2.473 | 2.473 |
| (001) | 54 | 36.9 | yes | 6 Ti–O | 0.25 | 3.253 | 2.489 | 2.488 |
| (104) | 108 | 97.9 | no | 10 Re–O, 7 Si–O | 0.52 | 3.512 | 2.500 | 2.500 |
| (105) | 108 | 112.5 | no | 6 Re–O, 10 Si–O, 2 Ti–O | 0.51 | 2.867 | 2.513 | 2.513 |
| (001) | 27 | 18.5 | no | 3 Si–O | 0.09 | 2.970 | 2.519 | 2.453 |
| (2 −1 3) | 135 | 124.4 | no | 6 Si–O, 3 Ti–O, 12 Re–O | 1.39 | 3.397 | 2.521 | 2.521 |
| (001) | 27 | 18.5 | no | 3 Si–O | 0.11 | 2.962 | 2.521 | 2.446 |
| (110) | 108 | 111.4 | no | 3 Si–O, 14 Re–O, 2 Ti–O | 1.31 | 3.337 | 2.570 | 2.504 |
| (110) | 108 | 111.4 | yes | 20 Re–O, 2 Ti–O | 1.41 | 4.199 | 2.609 | 2.608 |
| (111) | 108 | 112.9 | no | 16 Re–O, 5 Si–O | 0.92 | 3.796 | 2.626 | 2.626 |
| (100) | 81 | 64.3 | no | 4 Si–O, 6 Re–O, 2 Ti–O | 0.36 | 3.407 | 2.645 | 2.644 |
| (2 −1 1) | 108 | 112.9 | no | 20 Re–O, 3 Ti–O | 1.43 | 4.401 | 2.667 | 2.667 |
| (102) | 81 | 74.1 | yes | 4 Si–O, 8 Re–O, 2 Ti–O | 0.59 | 3.863 | 2.678 | 2.678 |
| (2 −1 1) | 108 | 112.9 | no | 16 Re–O, 5 Si–O | 1.19 | 3.797 | 2.679 | 2.679 |
| (100) | 81 | 64.3 | no | 12 Re–O | 1.83 | 4.088 | 2.848 | 2.689 |
| (101) | 81 | 66.9 | no | 12 Re–O, 1 Ti–O | 2.05 | 4.209 | 2.701 | 2.701 |
| (105) | 108 | 112.5 | yes | 18 Re–O, 2 Ti–O, 4 Si–O | 2.47 | 4.478 | 2.710 | 2.709 |
| (111) | 108 | 112.9 | no | 20 Re–O, 3 Ti–O | 2.56 | 4.208 | 2.925 | 2.753 |
| (103) | 81 | 84.9 | no | 2 Si–O, 10 Re–O, 2 Ti–O | 0.25 | 3.430 | 2.776 | 2.776 |
| (116) | 162 | 157.1 | yes | 28 Re–O, 4 Ti–O | 2.54 | 4.453 | 3.161 | 2.840 |
| (2 −1 3) | 135 | 124.4 | yes | 18 Re–O, 8 Si–O, 4 Ti–O | 1.46 | 4.894 | 2.907 | 2.906 |
| (105) | 108 | 112.5 | no | 10 Re–O, 10 Si–O | 0.50 | 3.534 | 2.932 | 2.932 |
| (116) | 162 | 157.1 | no | 14 Si–O, 16 Re–O | 0.76 | 3.594 | 2.950 | 2.950 |
| (001) | 27 | 18.5 | no | 3 Ti–O | 0.21 | 3.769 | 3.002 | 2.927 |
| (111) | 108 | 112.9 | no | 22 Re–O, 2 Ti–O | 1.47 | 4.576 | 3.077 | 3.036 |
| (111) | 108 | 112.9 | yes | 18 Re–O, 6 Si–O, 2 Ti–O | 2.07 | 4.999 | 3.100 | 3.099 |
| (100) | 81 | 64.3 | no | 10 Re–O, 2 Si–O, 2 Ti–O | 1.33 | 4.279 | 3.193 | 3.186 |
| (103) | 81 | 84.9 | yes | 14 Re–O, 2 Ti–O | 1.13 | 4.099 | 3.228 | 3.227 |
| (2 −1 3) | 135 | 124.4 | no | 22 Re–O, 4 Ti–O | 1.53 | 4.475 | 3.244 (cut to 40 steps, as more were rejected) | rejected |
| (104) | 108 | 97.9 | no | 14 Re–O, 5 Ti–O | 1.18 | 4.207 | 3.253 | 3.253 |
| (2 −1 6) | 162 | 157.1 | yes | 28 Re–O, 4 Ti–O | 1.63 | 4.498 | 3.275 | 3.274 |
| (100) | 81 | 64.3 | no | 10 Re–O, 2 Si–O, 2 Ti–O | 1.13 | 4.263 | 3.299 | 3.287 |
| (001) | 54 | 36.9 | yes | 12 Re–O | 1.50 | 7.331 | 4.049 | 3.645 |
| (105) | 108 | 112.5 | yes | 14 Re–O, 8 Ti–O | 0.40 | 4.223 | 3.655 | 3.655 |

A face's best cut is its lowest, though a tie within 5% goes to one with like sides, and then to the one with fewest atoms. The whole ranking took 17 minutes on a machine with 16 CPU cores.

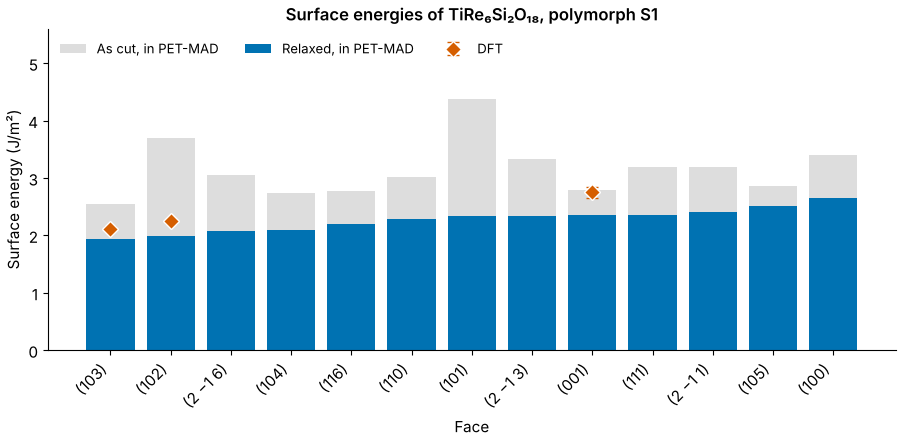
The energy of each face's best cut, before and after relaxing in PET-MAD, and in DFT for the faces that were run there, with their numerical errors where those are larger than the markers.

### The equilibrium shape

By Wulff's construction, the shape of least surface energy for its volume has each face at a distance from the centre in proportion to its γ. A face whose plane lies outside the others' doesn't appear. Where a slab's sides differ, both get their mean energy.

| Face | γ (J/m²) | Share of the area |
| --- | --- | --- |
| (103) | 1.935 | 46% |
| (102) | 1.988 | 40% |
| (2 −1 6) | 2.073 | 2% |
| (104) | 2.096 | 2% |
| (116) | 2.201 | none |
| (110) | 2.293 | 7% |
| (101) | 2.336 | none |
| (2 −1 3) | 2.337 | none |
| (001) | 2.347 | 3% |
| (111) | 2.363 | none |
| (2 −1 1) | 2.411 | none |
| (105) | 2.513 | none |
| (100) | 2.645 | none |

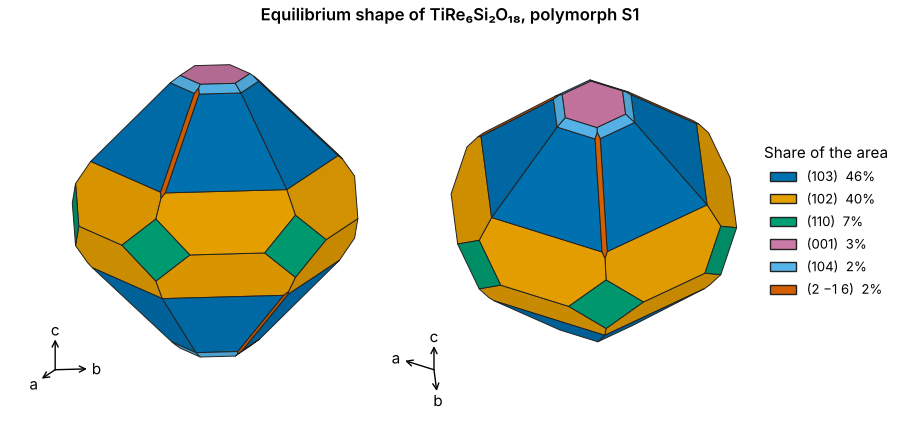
The equilibrium shape by Wulff's construction from PET-MAD's surface energies, seen from two directions. Faces that symmetry makes equal share a colour with their opposites, and the arrows are the cell's edges.

The mean over the area is Σ share × γ = 1.997 J/m², and the faces' spread about it is 5% of that. With the distances in units of γ, the shape has an area of 60.26 and a volume of 40.12, so its shape factor A/V^(2/3) is 5.14, against (36π)^(1/3) = 4.84 for a sphere. The crystal has 9.52 Å³ an atom, so a particle whose volume is that of a cube of side L has a surface energy per atom of 124.66 meV/Å² × 5.14 × 9.52 Å³/L, which is 122 meV for 5 nm, 31 meV for 20 nm and 6 meV for 100 nm.

### Slabs in DFT

The faces (103), (102) and (001) are calculated in r²SCAN+rVV10, in VASP with a 600 eV cutoff. Each run starts from PET-MAD's slab. After each DFT point, the next geometry is the least of PET-MAD's energy with its slope corrected to DFT's forces, within 0.2 Å.

#### The (103) face

The slab has 81 atoms in 3 repeats of the crystal, and as cut is 9.0 Å thick between its outermost atoms, with 14.7 Å of vacuum. Its surface cell is 4.617 by 18.524 Å at 82.8°, with an area of 84.85 Å², and its k-mesh is 5×2×1. The cut breaks 6 Re–O bonds, 4 Si–O bonds and 2 Ti–O bonds in each surface cell. For speed the projectors are applied in real space, here and in the crystal's run. A symmetry turns one side into the other, so the slab has no dipole. The 31 atoms nearest the middle are held.

The crystal itself is calculated first, in a cell with the same surface vectors and a 5×2×8 mesh, so that errors of the mesh cancel. VASP printed:

```
  FREE ENERGIE OF THE ION-ELECTRON SYSTEM (eV)
  ---------------------------------------------------
  free  energy   TOTEN  =      -516.74770406 eV

  energy  without entropy=     -516.74770404  energy(sigma->0) =     -516.74770405

 POSITION                                       TOTAL-FORCE (eV/Angst)
 -----------------------------------------------------------------------------------
      0.75552      0.06037      0.76017         0.001594      0.024739      0.024953
      0.88754     10.37233      2.63835         0.000172     -0.003256     -0.002805
      0.71742      5.15939      1.78513        -0.000569      0.012785      0.012313
      1.59099      9.62288      0.35277         0.000569     -0.014071     -0.010820
      3.90639      3.59108      0.45021         0.000086      0.003159      0.002917
      3.86131     15.70938      0.23132        -0.001594     -0.024739     -0.024953
      5.32726     12.17867      0.54128        -0.000086     -0.003159     -0.002917
      3.02583      6.14687      0.63872        -0.000569      0.014071      0.010820
      3.86131     14.00131      2.21429        -0.001594     -0.028342     -0.020769
      1.59099      8.00094      2.23575         0.000569     -0.012785     -0.012313
     -0.71043      1.98494      2.31486         0.000086      0.003353      0.002692
      3.18198      4.34842      2.72663         0.001138      0.013428      0.011566
      0.79738     -1.69501      2.79808        -0.003188      0.026541      0.022861
      3.01885     11.17540      1.70602        -0.000086     -0.003353     -0.002692
      3.06393     -0.84098      1.80659         0.001594      0.028342      0.020769
      3.74325      8.81191      1.29426        -0.001138     -0.013428     -0.011566
      1.51104     14.85535      1.22281         0.003188     -0.026541     -0.022861
      1.42087      2.78801      1.38254        -0.000172      0.003256      0.002805
      0.00000      3.57159      2.05749        -0.000000     -0.017465     -0.015044
      2.30841      9.58874      1.96340         0.000000      0.017465      0.015044
      4.61682     15.76975      2.01044        -0.000000      0.000000      0.000000
      2.30841      6.14526      2.51534         0.000000      0.000000      0.000000
     -0.00000     12.16462      2.42315         0.000000      0.028860      0.024859
     -0.00000      0.12591      2.60754        -0.000000     -0.028860     -0.024859
      2.30841     13.03443      1.41335         0.000000      0.028860      0.024859
      0.00000      7.01507      1.50554        -0.000000      0.000000      0.000000
      2.30841      0.99571      1.59774        -0.000000     -0.028860     -0.024859
 -----------------------------------------------------------------------------------
    total drift:                                0.001414      0.000180     -0.001070
```

Its 27 atoms have −516.7477 eV, or −19.13880 eV each, and its largest force is 0.038 eV/Å. Those leftover forces are taken off the slab's, and the work that they do is added back to its energy, so that only the face moves the atoms.

The slab's point 1:

```
       N       E                     dE             d eps       ncg     rms          rms(c)
DAV:   1    -0.153002383984E+04   -0.15300E+04   -0.28185E+01  8424   0.203E+01    0.573E+01
DAV:   2    -0.152912847583E+04    0.89536E+00   -0.95986E+00  9248   0.100E+01    0.544E+01
DAV:   3    -0.152825930476E+04    0.86917E+00   -0.66343E+00  8624   0.503E+00    0.520E+01
DAV:   4    -0.152916932359E+04   -0.91002E+00   -0.12256E+01  8952   0.849E+00    0.367E+01
DAV:   5    -0.152844224074E+04    0.72708E+00   -0.65075E+00  8832   0.105E+01    0.131E+01
DAV:   6    -0.152777370382E+04    0.66854E+00   -0.60954E-01  8704   0.544E+00    0.996E+00
DAV:   7    -0.152771293097E+04    0.60773E-01   -0.38464E+00  8688   0.265E+00    0.697E+00
DAV:   8    -0.152753551720E+04    0.17741E+00   -0.86392E-01  8080   0.151E+00    0.389E+00
DAV:   9    -0.152763137571E+04   -0.95859E-01   -0.50622E-01  7616   0.897E-01    0.438E+00
DAV:  10    -0.152755192302E+04    0.79453E-01   -0.44095E-01  8056   0.867E-01    0.174E+00
DAV:  11    -0.152760073086E+04   -0.48808E-01   -0.77144E-02  7824   0.485E-01    0.146E+00
DAV:  12    -0.152759559987E+04    0.51310E-02   -0.77006E-02  8912   0.331E-01    0.134E+00
DAV:  13    -0.152759461629E+04    0.98358E-03   -0.40204E-02  7832   0.283E-01    0.650E-01
DAV:  14    -0.152759701018E+04   -0.23939E-02   -0.89544E-03  8352   0.188E-01    0.569E-01
DAV:  15    -0.152759713309E+04   -0.12291E-03   -0.33215E-03  9032   0.117E-01    0.177E-01
DAV:  16    -0.152759794473E+04   -0.81164E-03   -0.53198E-04  7552   0.660E-02    0.118E-01
DAV:  17    -0.152759819704E+04   -0.25232E-03   -0.14993E-04  4296   0.349E-02    0.162E-01
DAV:  18    -0.152759833904E+04   -0.14200E-03   -0.16160E-04  4584   0.330E-02    0.626E-02
DAV:  19    -0.152759875906E+04   -0.42001E-03   -0.45780E-05  4384   0.370E-02    0.685E-02
DAV:  20    -0.152759881381E+04   -0.54752E-04   -0.95723E-05  4000   0.293E-02    0.416E-02
DAV:  21    -0.152759892152E+04   -0.10772E-03   -0.37326E-05  3872   0.270E-02    0.253E-02
DAV:  22    -0.152759921606E+04   -0.29454E-03   -0.11631E-04  4384   0.298E-02    0.672E-02
DAV:  23    -0.152759947425E+04   -0.25819E-03   -0.15314E-04  4904   0.347E-02    0.294E-02
DAV:  24    -0.152759957996E+04   -0.10571E-03   -0.33405E-05  4112   0.302E-02    0.289E-02
DAV:  25    -0.152759964498E+04   -0.65022E-04   -0.32662E-05  4168   0.255E-02    0.209E-02
DAV:  26    -0.152759967857E+04   -0.33589E-04   -0.20486E-05  4000   0.258E-02    0.989E-03
DAV:  27    -0.152759969139E+04   -0.12812E-04   -0.13738E-05  3760   0.225E-02
   1 F= -.15275997E+04 E0= -.15275879E+04  d E =-.235211E-01

  FREE ENERGIE OF THE ION-ELECTRON SYSTEM (eV)
  ---------------------------------------------------
  free  energy   TOTEN  =     -1527.59969139 eV

  energy  without entropy=    -1527.57617027  energy(sigma->0) =    -1527.58793083

 POSITION                                       TOTAL-FORCE (eV/Angst)
 -----------------------------------------------------------------------------------
      5.31834     12.18911      7.33057        -0.140216      0.263253     -0.305708
      3.02896      6.12168      7.42571         0.033907      0.421298     -0.132268
      0.71940      0.12741      7.52154         0.091085      0.368423     -0.086513
      6.07165     14.76912      8.03825        -0.084006      0.072766      0.007819
      3.68301      8.71592      8.06450        -0.061991      0.130726     -0.342951
      1.37264      2.71704      8.14628        -0.074354      0.203248     -0.213495
      2.95946     11.08605      8.32823        -0.198165     -0.034229     -0.081401
      0.66863      5.09339      8.43084        -0.315543     -0.067459     -0.014753
      5.31780     17.53017      8.46082        -0.280313      0.370606      0.095967
      3.79973     14.01347      8.87140        -0.273364     -0.361517     -0.073658
      1.53180      8.02030      8.86835        -0.397926     -0.221585     -0.107887
      3.84758      2.02355      8.93644        -0.311311     -0.055401     -0.022551
      5.49546     10.32786      9.38380        -0.128468      0.143340     -0.021537
      3.18275      4.31746      9.46851        -0.117505      0.060336      0.104341
      3.08886     16.66728      9.56406        -0.266867      0.254156      0.342910
      6.10146     13.07735     10.08584         0.152437      0.094502     -0.323233
      3.89940      7.01346     10.19089        -0.746906     -0.073921     -0.031784
      1.59798      0.98166     10.28833        -0.648365      0.128504     -0.212623
      3.01885      9.56926     10.37940         0.229904     -0.180004      0.606561
      0.71742      3.53746     10.47684         0.284999     -0.227490      0.715508
      5.37234     15.83012     10.59829         0.138376     -0.228275      0.016010
      3.81945     12.24593     11.06093        -0.343984     -0.207379     -0.478336
      1.43484      6.20249     11.13238        -0.260994     -0.019205     -0.447668
      3.72928      0.17859     11.22066        -0.158239      0.015507     -0.392984
      5.32726      8.56598     11.54415         0.195551     -0.287055     -0.026268
      3.02583      2.54998     11.62326         0.217479     -0.159859     -0.008140
      3.06393     14.92877     11.64471         0.195649      0.105664     -0.033995
      1.55289     11.39190     12.05241        -0.195649     -0.105664      0.033995
      3.89940      5.39153     12.07387        -0.217479      0.159859      0.008140
      3.90639     17.75469     12.15298        -0.195551      0.287055      0.026268
      3.19595      7.76291     12.47647         0.158239     -0.015507      0.392984
      0.87357      1.73901     12.56475         0.260994      0.019205      0.447668
      5.41420     14.07474     12.63620         0.343984      0.207379      0.478336
      3.86131     10.49055     13.09884        -0.138376      0.228275     -0.016010
      1.59099      4.40405     13.22029        -0.284999      0.227490     -0.715508
      6.21480     16.75141     13.31773        -0.229904      0.180004     -0.606561
      5.32726      6.95984     13.40879         0.648365     -0.128504      0.212623
      3.02583      0.92804     13.50624         0.746906      0.073921      0.031784
      3.13218     13.24332     13.61129        -0.152437     -0.094502      0.323233
      1.52796      9.65339     14.13307         0.266867     -0.254156     -0.342910
      3.74248      3.62404     14.22862         0.117505     -0.060336     -0.104341
      3.73819     15.99281     14.31333         0.128468     -0.143340      0.021537
      3.07766      5.91795     14.76069         0.311311      0.055401      0.022551
      3.08502     18.30037     14.82877         0.397926      0.221585      0.107887
      5.43392     12.30720     14.82573         0.273364      0.361517      0.073658
      3.91584      8.79050     15.23631         0.280313     -0.370606     -0.095967
      1.63978      2.84812     15.26628         0.315543      0.067459      0.014753
      6.27418     15.23462     15.36890         0.198165      0.034229      0.081401
      0.93577      5.22447     15.55085         0.074354     -0.203248      0.213495
      5.55064     17.60475     15.63263         0.061991     -0.130726      0.342951
      3.16199     11.55155     15.65887         0.084006     -0.072766     -0.007819
      1.58901      7.81409     16.17558        -0.091085     -0.368423      0.086513
      3.89628      1.81983     16.27142        -0.033907     -0.421298      0.132268
      3.91530     14.13156     16.36656         0.140216     -0.263253      0.305708
      2.40294      9.52036      8.84726        -0.022804      0.146141      0.324530
      4.71367      3.52507      8.94123        -0.041512      0.033456      0.162498
      4.61682      6.97933     11.80152        -0.008670      0.071321     -0.028346
      2.30841      0.96218     11.89561         0.008670     -0.071321      0.028346
      2.21157      4.41644     14.75590         0.041512     -0.033456     -0.162498
      2.21388     16.80031     14.84987         0.022804     -0.146141     -0.324530
      4.76390     15.70609      8.87094        -0.070113      0.126029     -0.389104
      2.30841     13.16033     11.84856         0.000000     -0.000000      0.000000
      4.46975     10.61458     14.82618         0.070113     -0.126029      0.389104
      2.15431     12.98708      8.29330         0.383328     -0.192060      0.713756
      4.44448      6.99249      8.36545         0.175438     -0.232254      0.182218
      2.14204      1.00437      8.46000         0.060730     -0.587283      0.371757
      4.57173     12.12649      9.14190         0.175027      0.011059      0.013703
      2.27646      6.11316      9.22939         0.424114     -0.090426      0.379147
      4.58234      0.10770      9.32637         0.394037     -0.121008     -0.024228
      4.61683     10.42501     11.25147         0.792916      0.125832     -0.345622
      2.30841      4.40565     11.34366         0.709678      0.119567     -0.581724
      2.30841     16.76546     11.43586         0.695591      0.134481     -0.799493
      2.30841      9.55520     12.26127        -0.695591     -0.134481      0.799493
      4.61682      3.53585     12.35346        -0.709678     -0.119567      0.581724
      4.61682     15.89566     12.44566        -0.792916     -0.125832      0.345622
      2.34290      7.83380     14.37075        -0.394037      0.121008      0.024228
      4.64877      1.82834     14.46774        -0.424114      0.090426     -0.379147
      4.66191     14.19418     14.55523        -0.175027     -0.011059     -0.013703
      4.78319      6.93714     15.23713        -0.060730      0.587283     -0.371757
      2.48076      0.94902     15.33168        -0.175438      0.232254     -0.182218
      2.46251     13.33359     15.40383        -0.383328      0.192060     -0.713756
 -----------------------------------------------------------------------------------
    total drift:                               -0.000570     -0.000376     -0.000154
```

The slab's point 2, which is its lowest:

```
       N       E                     dE             d eps       ncg     rms          rms(c)
DAV:   1    -0.151771450630E+04   -0.15177E+04   -0.83299E+02  5656   0.994E+01    0.662E+00
DAV:   2    -0.152783488844E+04   -0.10120E+02   -0.95099E+01  9416   0.468E+01    0.688E+00
DAV:   3    -0.152808652324E+04   -0.25163E+00   -0.62746E+00  9344   0.692E+00    0.713E+00
DAV:   4    -0.152777577832E+04    0.31074E+00   -0.12277E+00  8680   0.217E+00    0.378E+00
DAV:   5    -0.152785660931E+04   -0.80831E-01   -0.11817E-01  8016   0.807E-01    0.302E+00
DAV:   6    -0.152784295063E+04    0.13659E-01   -0.10165E-01  9144   0.654E-01    0.283E+00
DAV:   7    -0.152781474772E+04    0.28203E-01   -0.25233E-01  7064   0.121E+00    0.125E+00
DAV:   8    -0.152783017962E+04   -0.15432E-01   -0.10240E-01  8672   0.767E-01    0.139E+00
DAV:   9    -0.152782637222E+04    0.38074E-02   -0.21240E-02  8360   0.333E-01    0.772E-01
DAV:  10    -0.152782792607E+04   -0.15538E-02   -0.55389E-03  9232   0.251E-01    0.447E-01
DAV:  11    -0.152782833065E+04   -0.40459E-03   -0.55790E-03  8272   0.172E-01    0.614E-01
DAV:  12    -0.152782660955E+04    0.17211E-02   -0.48023E-03  7904   0.138E-01    0.173E-01
DAV:  13    -0.152782763389E+04   -0.10243E-02   -0.79399E-04  7168   0.718E-02    0.244E-01
DAV:  14    -0.152782766719E+04   -0.33296E-04   -0.82968E-05  4928   0.526E-02    0.199E-01
DAV:  15    -0.152782793783E+04   -0.27064E-03   -0.23330E-04  6672   0.458E-02    0.103E-01
DAV:  16    -0.152782801284E+04   -0.75008E-04   -0.23374E-05  4032   0.403E-02    0.898E-02
DAV:  17    -0.152782812306E+04   -0.11023E-03   -0.29263E-05  4160   0.261E-02    0.615E-02
DAV:  18    -0.152782817529E+04   -0.52227E-04   -0.19973E-05  3904   0.311E-02    0.752E-02
DAV:  19    -0.152782826060E+04   -0.85305E-04   -0.59624E-05  4216   0.223E-02    0.338E-02
DAV:  20    -0.152782839004E+04   -0.12945E-03   -0.40038E-05  4288   0.310E-02    0.288E-02
DAV:  21    -0.152782839763E+04   -0.75909E-05   -0.15829E-05  3624   0.267E-02
   1 F= -.15278284E+04 E0= -.15278170E+04  d E =-.228560E-01

  FREE ENERGIE OF THE ION-ELECTRON SYSTEM (eV)
  ---------------------------------------------------
  free  energy   TOTEN  =     -1527.82839763 eV

  energy  without entropy=    -1527.80554168  energy(sigma->0) =    -1527.81696965

 POSITION                                       TOTAL-FORCE (eV/Angst)
 -----------------------------------------------------------------------------------
      5.29661     12.27945      7.31714         0.081266     -0.020979     -0.009870
      2.99286      6.19966      7.41236         0.041072     -0.009513      0.073662
      0.69180      0.20227      7.50642         0.056127      0.052606      0.073588
      6.06373     14.80737      8.06496         0.052224     -0.102398     -0.013865
      3.64566      8.74298      8.03418        -0.009449     -0.036061     -0.014078
      1.33908      2.75117      8.12749        -0.001342     -0.030408     -0.003045
      2.93481     11.10690      8.32835         0.051399     -0.012969     -0.015139
      5.24402      5.11782      8.44221         0.008384      0.059964      0.011851
      5.27315     17.57656      8.47364         0.018802      0.099752      0.057600
      3.78368     14.02036      8.88953        -0.038293     -0.055816     -0.047428
      1.49345      8.02723      8.88503        -0.002094      0.027164     -0.020140
      3.81103      2.04452      8.95641        -0.014029      0.008851     -0.014315
      5.48163     10.34444      9.37078        -0.001799      0.019344      0.034857
      3.16338      4.32913      9.47206         0.037074      0.013021      0.012092
      3.06804     16.69877      9.57630         0.036728      0.031986      0.045356
      6.10431     13.09570     10.08083        -0.050571     -0.039606      0.134863
      3.89940      7.01346     10.19089        -0.728693     -0.003952      0.162374
      1.59798      0.98166     10.28833        -0.725091      0.196940      0.042281
      3.01885      9.56926     10.37940         0.119879     -0.136358      0.451585
      0.71742      3.53746     10.47684         0.199447     -0.187936      0.649349
      5.37234     15.83012     10.59829        -0.010029     -0.131250     -0.219107
      3.81945     12.24593     11.06093        -0.298849     -0.217324     -0.493441
      1.43484      6.20249     11.13238        -0.264665      0.011821     -0.345561
      3.72928      0.17859     11.22066        -0.170827      0.068792     -0.348581
      5.32726      8.56598     11.54415         0.174340     -0.329920     -0.031536
      3.02583      2.54998     11.62326         0.191214     -0.196582     -0.002641
      3.06393     14.92877     11.64471         0.187865      0.108459     -0.020832
      1.55289     11.39190     12.05241        -0.187865     -0.108459      0.020832
      3.89940      5.39153     12.07387        -0.191214      0.196582      0.002641
      3.90639     17.75469     12.15298        -0.174340      0.329920      0.031536
      3.19595      7.76291     12.47647         0.170827     -0.068792      0.348581
      0.87357      1.73901     12.56475         0.264665     -0.011821      0.345561
      5.41420     14.07474     12.63620         0.298849      0.217324      0.493441
      3.86131     10.49055     13.09884         0.010029      0.131250      0.219107
      1.59099      4.40405     13.22029        -0.199447      0.187936     -0.649349
      6.21480     16.75141     13.31773        -0.119879      0.136358     -0.451585
      5.32726      6.95984     13.40879         0.725091     -0.196940     -0.042281
      3.02583      0.92804     13.50624         0.728693      0.003952     -0.162374
      3.12934     13.22497     13.61630         0.050571      0.039606     -0.134863
      1.54878      9.62190     14.12082        -0.036728     -0.031986     -0.045356
      3.76185      3.61237     14.22507        -0.037074     -0.013021     -0.012092
      3.75201     15.97623     14.32635         0.001799     -0.019344     -0.034857
      3.11420      5.89698     14.74072         0.014029     -0.008851      0.014315
      3.12338     18.29344     14.81210         0.002094     -0.027164      0.020140
      5.44996     12.30031     14.80760         0.038293      0.055816      0.047428
      3.96050      8.74411     15.22348        -0.018802     -0.099752     -0.057600
      1.68122      2.82369     15.25492        -0.008384     -0.059964     -0.011851
      6.29884     15.21377     15.36878        -0.051399      0.012969      0.015139
      0.96933      5.19033     15.56964         0.001342      0.030408      0.003045
      5.58799     17.57769     15.66295         0.009449      0.036061      0.014078
      3.16991     11.51330     15.63216        -0.052224      0.102398      0.013865
      1.61662      7.73923     16.19071        -0.056127     -0.052606     -0.073588
      3.93237      1.74184     16.28477        -0.041072      0.009513     -0.073662
      3.93704     14.04122     16.37999        -0.081266      0.020979      0.009870
      2.38141      9.53481      8.85731        -0.017241     -0.020553      0.016258
      4.69333      3.54422      8.94976        -0.038479     -0.004124     -0.005881
      4.61682      6.97933     11.80152        -0.034022      0.091203     -0.079248
      2.30841      0.96218     11.89561         0.034022     -0.091203      0.079248
      2.23190      4.39728     14.74737         0.038479      0.004124      0.005881
      2.23541     16.78586     14.83981         0.017241      0.020553     -0.016258
      4.75274     15.73318      8.85030        -0.058665      0.055790      0.051886
      2.30841     13.16033     11.84856        -0.000000      0.000000      0.000000
      4.48091     10.58749     14.84682         0.058665     -0.055790     -0.051886
      2.16514     12.99825      8.31511         0.066870      0.110274     -0.132112
      4.42073      7.01203      8.36374        -0.035178      0.047576     -0.020153
      2.11962      1.02872      8.46702        -0.042534     -0.022155     -0.073441
      4.57007     12.14425      9.13685        -0.101410      0.093667      0.026467
      2.27276      6.12857      9.24331        -0.112951     -0.021863     -0.134957
      4.57574      0.13512      9.32903        -0.063776     -0.092739     -0.096321
      4.61683     10.42501     11.25147         0.660144      0.203394     -0.247929
      2.30841      4.40565     11.34366         0.562888      0.156009     -0.537697
      2.30841     16.76546     11.43586         0.478834      0.156838     -0.700631
      2.30841      9.55520     12.26127        -0.478834     -0.156838      0.700631
      4.61682      3.53585     12.35346        -0.562888     -0.156009      0.537697
      4.61682     15.89566     12.44566        -0.660144     -0.203394      0.247929
      2.34949      7.80638     14.36809         0.063776      0.092739      0.096321
      4.65248      1.81294     14.45381         0.112951      0.021863      0.134957
      4.66358     14.17642     14.56028         0.101410     -0.093667     -0.026467
      4.80561      6.91278     15.23011         0.042534      0.022155      0.073441
      2.50451      0.92947     15.33339         0.035178     -0.047576      0.020153
      2.45169     13.32242     15.38201        -0.066870     -0.110274      0.132112
 -----------------------------------------------------------------------------------
    total drift:                                0.000163     -0.000152     -0.000195
```

The whole job in r²SCAN+rVV10, with the crystal's run, took 102 minutes on a machine with 16 CPU cores. For each point the relaxation's driver returned the following. Its force is the largest on a free atom, after the crystal's are taken off.

| Point | Energy (eV) | Work added back (eV) | Largest force (eV/Å) | Surface energy (J/m²) | Expected further fall (J/m²) | Electronic cycles |
| --- | --- | --- | --- | --- | --- | --- |
| 1 | −1527.5879 | −0.0038 | 0.820 | 2.1385 | 0.0220 | 27 |
| 2 | −1527.8170 | 0.0005 | 0.188 | 2.1173 | 0.0009 | 21 |

At the lowest point, γ = (E_slab + W − N e_crystal)/2A = (−1527.8170 + (0.0005) − 81 × (−19.13880))/(2 × 84.85) = 0.13215 eV/Å², or 2.117 J/m². PET-MAD gave 1.935. The largest force on a held atom is 0.86 eV/Å. The relaxation ends here, since a further step is expected to gain under 0.004 J/m².

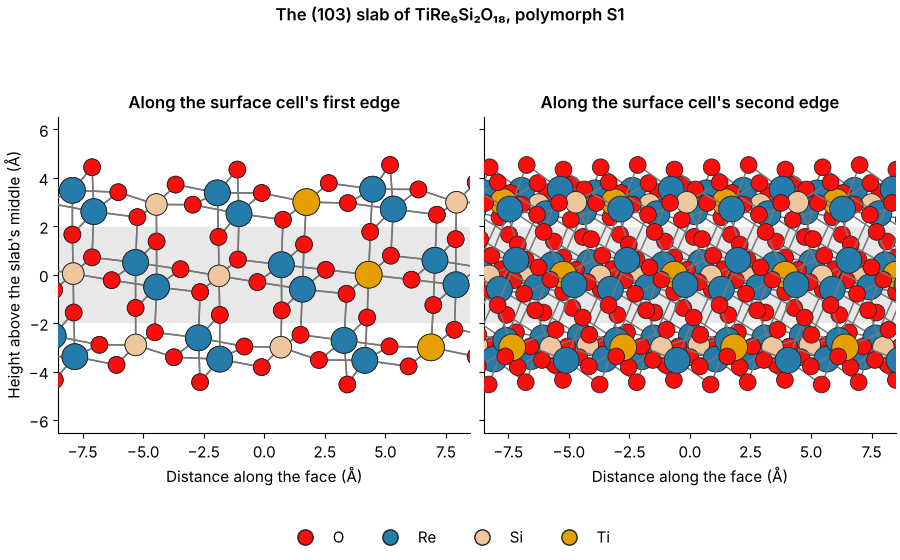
The (103) slab at its lowest point in DFT, seen edge on from two directions, with vacuum above and below. The grey band spans the atoms that were held where the crystal has them.

To test the thickness, the same cut is relaxed in PET-MAD with more repeats and a deeper skin of free atoms, in the cut's own symmetry. It returned:

| Atoms | Thickness (Å) | Energy (eV) | Crystal's energy per atom (eV) | γ (J/m²) |
| --- | --- | --- | --- | --- |
| 81 | 9.00 | −739.0699 | −9.377317 | 1.9347 |
| 108 | 12.03 | −992.4928 | −9.377317 | 1.9125 |

Once relaxed it has O outermost. The atom that moved most is O 48, by 0.22 Å. The atoms are numbered in the order of VASP's output. In the table x and y lie in the face and z is the height above the slab's middle, all in Å. The move is from the atom's place in the crystal, and a positive outward move is away from the middle. Neighbours are counted out to the bonds' cutoffs.

| Atom | x | y | z | Move | Outward | Neighbours in the crystal, as cut and relaxed |
| --- | --- | --- | --- | --- | --- | --- |
| O 1 | 5.297 | 12.279 | −4.531 | 0.110 | +0.033 | 3, 2, 2 |
| O 2 | 2.993 | 6.200 | −4.436 | 0.071 | +0.035 | 3, 2, 2 |
| O 3 | 0.692 | 0.202 | −4.342 | 0.168 | +0.062 | 3, 2, 2 |
| O 4 | 6.064 | 14.807 | −3.784 | 0.087 | −0.033 | 3, 2, 2 |
| O 5 | 3.646 | 8.743 | −3.814 | 0.138 | +0.069 | 3, 2, 2 |
| O 6 | 1.339 | 2.751 | −3.721 | 0.110 | +0.064 | 3, 2, 2 |
| O 7 | 2.935 | 11.107 | −3.520 | 0.216 | +0.186 | 3, 3, 3 |
| O 8 | 0.627 | 5.118 | −3.406 | 0.181 | +0.152 | 3, 3, 3 |
| O 9 | 5.273 | 17.577 | −3.375 | 0.177 | +0.142 | 3, 3, 3 |
| O 10 | 3.784 | 14.020 | −2.959 | 0.156 | +0.133 | 3, 3, 3 |
| O 11 | 1.493 | 8.027 | −2.964 | 0.189 | +0.159 | 3, 3, 3 |
| O 12 | 3.811 | 2.045 | −2.892 | 0.201 | +0.167 | 3, 3, 3 |
| O 13 | 5.482 | 10.344 | −2.478 | 0.084 | +0.076 | 3, 3, 3 |
| O 14 | 3.163 | 4.329 | −2.377 | 0.069 | +0.063 | 3, 3, 3 |
| O 15 | 3.068 | 16.699 | −2.272 | 0.051 | +0.031 | 3, 3, 3 |
| O 16 | 6.104 | 13.096 | −1.768 | 0.067 | −0.011 | 3, 3, 3 |
| O 17 | 3.899 | 7.013 | −1.658 | held |  | 3, 3, 3 |
| O 18 | 1.598 | 0.982 | −1.560 | held |  | 3, 3, 3 |
| O 19 | 3.019 | 9.569 | −1.469 | held |  | 3, 3, 3 |
| O 20 | 0.717 | 3.537 | −1.372 | held |  | 3, 3, 3 |
| O 21 | 5.372 | 15.830 | −1.250 | held |  | 3, 3, 3 |
| O 22 | 3.819 | 12.246 | −0.788 | held |  | 3, 3, 3 |
| O 23 | 1.435 | 6.202 | −0.716 | held |  | 3, 3, 3 |
| O 24 | 3.729 | 0.179 | −0.628 | held |  | 3, 3, 3 |
| O 25 | 5.327 | 8.566 | −0.304 | held |  | 3, 3, 3 |
| O 26 | 3.026 | 2.550 | −0.225 | held |  | 3, 3, 3 |
| O 27 | 3.064 | 14.929 | −0.204 | held |  | 3, 3, 3 |
| O 28 | 1.553 | 11.392 | 0.204 | held |  | 3, 3, 3 |
| O 29 | 3.899 | 5.392 | 0.225 | held |  | 3, 3, 3 |
| O 30 | 3.906 | 17.755 | 0.304 | held |  | 3, 3, 3 |
| O 31 | 3.196 | 7.763 | 0.628 | held |  | 3, 3, 3 |
| O 32 | 0.874 | 1.739 | 0.716 | held |  | 3, 3, 3 |
| O 33 | 5.414 | 14.075 | 0.788 | held |  | 3, 3, 3 |
| O 34 | 3.861 | 10.491 | 1.250 | held |  | 3, 3, 3 |
| O 35 | 1.591 | 4.404 | 1.372 | held |  | 3, 3, 3 |
| O 36 | 6.215 | 16.751 | 1.469 | held |  | 3, 3, 3 |
| O 37 | 5.327 | 6.960 | 1.560 | held |  | 3, 3, 3 |
| O 38 | 3.026 | 0.928 | 1.658 | held |  | 3, 3, 3 |
| O 39 | 3.129 | 13.225 | 1.768 | 0.067 | −0.011 | 3, 3, 3 |
| O 40 | 1.549 | 9.622 | 2.272 | 0.051 | +0.030 | 3, 3, 3 |
| O 41 | 3.762 | 3.612 | 2.377 | 0.069 | +0.063 | 3, 3, 3 |
| O 42 | 3.752 | 15.976 | 2.478 | 0.084 | +0.076 | 3, 3, 3 |
| O 43 | 3.114 | 5.897 | 2.892 | 0.201 | +0.167 | 3, 3, 3 |
| O 44 | 3.123 | 18.293 | 2.964 | 0.189 | +0.159 | 3, 3, 3 |
| O 45 | 5.450 | 12.300 | 2.959 | 0.156 | +0.133 | 3, 3, 3 |
| O 46 | 3.961 | 8.744 | 3.375 | 0.177 | +0.142 | 3, 3, 3 |
| O 47 | 1.681 | 2.824 | 3.406 | 0.181 | +0.152 | 3, 3, 3 |
| O 48 | 6.299 | 15.214 | 3.520 | 0.216 | +0.186 | 3, 3, 3 |
| O 49 | 0.969 | 5.190 | 3.721 | 0.110 | +0.064 | 3, 2, 2 |
| O 50 | 5.588 | 17.578 | 3.814 | 0.138 | +0.069 | 3, 2, 2 |
| O 51 | 3.170 | 11.513 | 3.784 | 0.087 | −0.033 | 3, 2, 2 |
| O 52 | 1.617 | 7.739 | 4.342 | 0.168 | +0.062 | 3, 2, 2 |
| O 53 | 3.932 | 1.742 | 4.436 | 0.071 | +0.035 | 3, 2, 2 |
| O 54 | 3.937 | 14.041 | 4.531 | 0.110 | +0.033 | 3, 2, 2 |
| Si 55 | 2.381 | 9.535 | −2.991 | 0.124 | −0.085 | 6, 5, 5 |
| Si 56 | 4.693 | 3.544 | −2.899 | 0.117 | −0.084 | 6, 5, 5 |
| Si 57 | 4.617 | 6.979 | −0.047 | held |  | 6, 6, 6 |
| Si 58 | 2.308 | 0.962 | 0.047 | held |  | 6, 6, 6 |
| Si 59 | 2.232 | 4.397 | 2.899 | 0.117 | −0.084 | 6, 5, 5 |
| Si 60 | 2.235 | 16.786 | 2.991 | 0.124 | −0.085 | 6, 5, 5 |
| Ti 61 | 4.753 | 15.733 | −2.998 | 0.144 | −0.031 | 6, 5, 5 |
| Ti 62 | 2.308 | 13.160 | 0.000 | held |  | 6, 6, 6 |
| Ti 63 | 4.481 | 10.587 | 2.998 | 0.144 | −0.031 | 6, 5, 5 |
| Re 64 | 2.165 | 12.998 | −3.533 | 0.175 | −0.093 | 6, 5, 5 |
| Re 65 | 4.421 | 7.012 | −3.485 | 0.202 | −0.049 | 6, 5, 5 |
| Re 66 | 2.120 | 1.029 | −3.382 | 0.201 | −0.061 | 6, 5, 5 |
| Re 67 | 4.570 | 12.144 | −2.712 | 0.108 | +0.095 | 6, 6, 6 |
| Re 68 | 2.273 | 6.129 | −2.605 | 0.090 | +0.081 | 6, 6, 6 |
| Re 69 | 4.576 | 0.135 | −2.520 | 0.097 | +0.087 | 6, 6, 6 |
| Re 70 | 4.617 | 10.425 | −0.597 | held |  | 6, 6, 6 |
| Re 71 | 2.308 | 4.406 | −0.505 | held |  | 6, 6, 6 |
| Re 72 | 2.308 | 16.765 | −0.413 | held |  | 6, 6, 6 |
| Re 73 | 2.308 | 9.555 | 0.413 | held |  | 6, 6, 6 |
| Re 74 | 4.617 | 3.536 | 0.505 | held |  | 6, 6, 6 |
| Re 75 | 4.617 | 15.896 | 0.597 | held |  | 6, 6, 6 |
| Re 76 | 2.349 | 7.806 | 2.520 | 0.097 | +0.087 | 6, 6, 6 |
| Re 77 | 4.652 | 1.813 | 2.605 | 0.090 | +0.081 | 6, 6, 6 |
| Re 78 | 4.664 | 14.176 | 2.712 | 0.108 | +0.095 | 6, 6, 6 |
| Re 79 | 4.806 | 6.913 | 3.382 | 0.201 | −0.061 | 6, 5, 5 |
| Re 80 | 2.505 | 0.929 | 3.485 | 0.202 | −0.049 | 6, 5, 5 |
| Re 81 | 2.452 | 13.322 | 3.533 | 0.175 | −0.093 | 6, 5, 5 |

These are the cut slab's bonds that have an atom within 2 Å of the outermost ones, with the same pairs of atoms after relaxing.

| Bond | Count | Mean and range as cut (Å) | Relaxed (Å) |
| --- | --- | --- | --- |
| Re–O | 60 | 2.006 (2.00 to 2.01) | 2.003 (1.89 to 2.10) |
| Si–O | 20 | 1.760 (1.76) | 1.729 (1.65 to 1.80) |
| Ti–O | 10 | 1.934 (1.93) | 1.927 (1.79 to 2.07) |

No surface stress is taken from this slab, since a held atom is under more than 0.5 eV/Å or has lost a neighbour.

By Tersoff and Hamann's rule, an STM's current follows the density of the states between the Fermi level and the bias, at the tip. The tip is set to follow the density that those states have on average 2.5 Å above the outermost atom, or 8 times their largest near 5 Å if that is more. From VASP's partial densities the program returned:

| States | Window on the slab's zero (eV) | Levels in it | Density followed (e/Å³) | Lowest and highest tip (Å) | Corrugation (Å) |
| --- | --- | --- | --- | --- | --- |
| filled | 0.03 to 0.53 | 20 | 1.55e−05 | 0.28 and 2.33 | at least 2.05 |
| empty | 0.53 to 1.03 | 20 | 2.04e−05 | 0.40 and 2.06 | at least 1.66 |

The tip is kept between −2.0 and 5 Å. An image that rests on few levels depends on the k-mesh. A crystal with a gap would have to be doped, or be a thin film on a conductor, to be imaged.

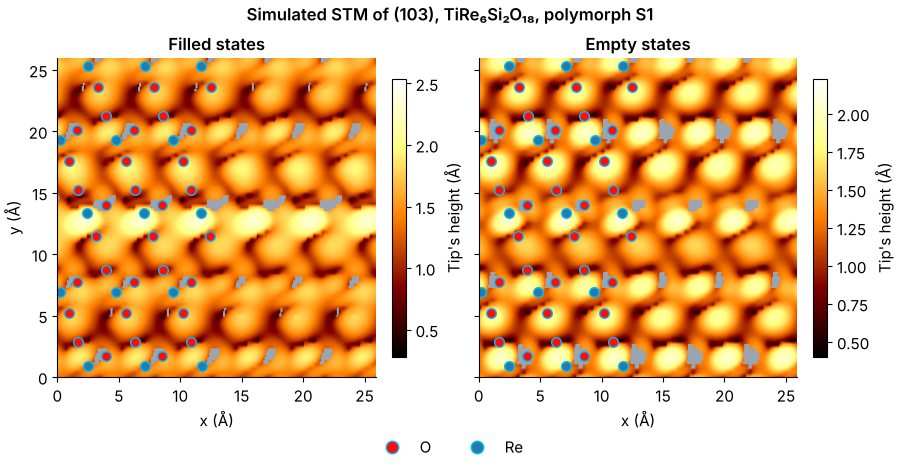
The (103) slab's upper side in a simulated constant-current STM, from its filled and empty states within 0.5 eV of the Fermi level. Heights are from the outermost atom, and the atoms within 1.2 Å of that are marked in the left half. In the grey areas the tip came within 1.5 Å of an atom, or within 0.15 Å of its lowest allowed height, before it reached that current, and gaps of under about 1 Å between such areas are grey too.

#### The (102) face

The slab has 81 atoms in 3 repeats of the crystal, and as cut is 10.5 Å thick between its outermost atoms, with 14.7 Å of vacuum. Its surface cell is 4.617 by 16.058 Å at 90.0°, with an area of 74.14 Å², and its k-mesh is 5×2×1. The cut breaks 8 Re–O bonds, 4 Si–O bonds and 2 Ti–O bonds in each surface cell. For speed the projectors are applied in real space, here and in the crystal's run. A symmetry turns one side into the other, so the slab has no dipole. The 33 atoms nearest the middle are held.

The crystal itself is calculated first, in a cell with the same surface vectors and a 5×2×7 mesh, so that errors of the mesh cancel. VASP printed:

```
  FREE ENERGIE OF THE ION-ELECTRON SYSTEM (eV)
  ---------------------------------------------------
  free  energy   TOTEN  =      -516.74769114 eV

  energy  without entropy=     -516.74769112  energy(sigma->0) =     -516.74769113

 POSITION                                       TOTAL-FORCE (eV/Angst)
 -----------------------------------------------------------------------------------
      3.06393     -1.59613      3.13110         0.000701      0.028341      0.017674
      3.19595      8.88498      3.03018         0.001054     -0.004753     -0.002729
      3.02583      3.60469      3.17572        -0.000552      0.015541      0.010027
      3.89940      7.71781      0.92703         0.000552     -0.016493     -0.008369
      1.59798      1.81270      2.16063         0.000527      0.004299      0.003521
      3.86131     11.68105      3.12680        -0.000701     -0.028341     -0.017674
      3.01885     10.26327      0.62999        -0.000527     -0.004299     -0.003521
      5.33424      4.35816      1.86360        -0.000552      0.016493      0.008369
      1.55289     12.36880      1.92912        -0.000701     -0.029550     -0.015570
      3.89940      6.48023      3.08218         0.000552     -0.015541     -0.010027
      3.90639      2.57823      0.82753         0.000527      0.005207      0.001938
      3.18198      4.97696      0.78602         0.001104      0.016017      0.009198
      5.41420     -0.94448      1.99630        -0.001401      0.028946      0.016622
      5.32726      9.49775      1.96310        -0.000527     -0.005207     -0.001938
      3.06393     -0.29283      0.86150         0.000701      0.029550      0.015570
      1.43484      7.09902      2.00460        -0.001104     -0.016017     -0.009198
      3.81945     13.02046      0.79432         0.001401     -0.028946     -0.016622
      3.72928      1.19993      3.22772        -0.001054      0.004753      0.002729
      4.61682      4.08784      0.27545        -0.000000     -0.026160     -0.015022
      4.61682      7.98814      2.51517         0.000000      0.026160      0.015022
      2.30841     14.06703      1.39531         0.000000     -0.000000      0.000000
      2.30841      6.70167      0.23956         0.000000     -0.000000      0.000000
      2.30841     10.60449      2.48072         0.000000      0.035661      0.020478
      4.61682      0.80779      1.46566        -0.000000     -0.035661     -0.020478
      4.61683     11.26818      1.32496         0.000000      0.035661      0.020478
      2.30841      5.37430      2.55107         0.000000     -0.000000     -0.000000
      2.30841      1.47148      0.30990        -0.000000     -0.035661     -0.020478
 -----------------------------------------------------------------------------------
    total drift:                               -0.001910     -0.002644      0.000327
```

Its 27 atoms have −516.7477 eV, or −19.13880 eV each, and its largest force is 0.041 eV/Å. Those leftover forces are taken off the slab's, and the work that they do is added back to its energy, so that only the face moves the atoms.

The slab's point 1:

```
       N       E                     dE             d eps       ncg     rms          rms(c)
DAV:   1    -0.152922180712E+04   -0.15292E+04   -0.57329E-01  8704   0.131E+00    0.418E+00
DAV:   2    -0.152974666944E+04   -0.52486E+00   -0.60317E+00  8440   0.301E+00    0.739E+00
DAV:   3    -0.152894132352E+04    0.80535E+00   -0.21631E+00  8352   0.198E+00    0.183E+00
DAV:   4    -0.152910642783E+04   -0.16510E+00   -0.94739E-02  7400   0.569E-01    0.131E+00
DAV:   5    -0.152909462416E+04    0.11804E-01   -0.66895E-02  9128   0.325E-01    0.649E-01
DAV:   6    -0.152909892730E+04   -0.43031E-02   -0.54577E-03  7768   0.176E-01    0.231E-01
DAV:   7    -0.152909871275E+04    0.21455E-03   -0.44300E-04  9144   0.826E-02    0.304E-01
DAV:   8    -0.152909866351E+04    0.49241E-04   -0.10953E-03  7056   0.544E-02    0.271E-01
DAV:   9    -0.152909829068E+04    0.37283E-03   -0.13858E-03  6976   0.648E-02    0.170E-01
DAV:  10    -0.152909839893E+04   -0.10825E-03   -0.68937E-04  5736   0.534E-02    0.182E-01
DAV:  11    -0.152909830231E+04    0.96620E-04   -0.13122E-04  4104   0.359E-02    0.134E-01
DAV:  12    -0.152909842786E+04   -0.12555E-03   -0.23907E-04  5240   0.413E-02    0.158E-01
DAV:  13    -0.152909834778E+04    0.80077E-04   -0.29106E-04  3632   0.432E-02    0.825E-02
DAV:  14    -0.152909848002E+04   -0.13224E-03   -0.22866E-05  3648   0.276E-02    0.702E-02
DAV:  15    -0.152909849783E+04   -0.17813E-04   -0.25299E-05  3632   0.319E-02
   1 F= -.15290985E+04 E0= -.15290863E+04  d E =-.244052E-01

  FREE ENERGIE OF THE ION-ELECTRON SYSTEM (eV)
  ---------------------------------------------------
  free  energy   TOTEN  =     -1529.09849783 eV

  energy  without entropy=    -1529.07409263  energy(sigma->0) =    -1529.08629523

 POSITION                                       TOTAL-FORCE (eV/Angst)
 -----------------------------------------------------------------------------------
      3.93684      4.29881      7.10084        -0.000728     -0.346043     -0.187968
      3.05039     14.43157      7.35047         0.212046      0.305534     -0.011865
      3.82094      1.07395      7.40679         0.002315     -0.032959     -0.203301
      0.71402      8.29456      8.35758        -0.167719      0.218201     -0.388586
      1.76660      2.88689      7.28693         0.583534     -0.297120     -0.589938
      1.48672     10.93175      8.50481         0.068567     -0.133544     -0.153795
      1.54239      0.50891      8.46932        -0.262783     -0.276258     -0.029830
      0.72994     13.63398      8.42087        -0.162208      0.189683      0.074063
      1.60686      5.64797      8.62249         0.234253     -0.083729     -0.168289
      3.02048      2.36133      9.56250         0.005886      0.466604      0.540176
      3.82036     10.36917      9.50629        -0.272567     -0.373855      0.023518
      3.01764      7.46903      9.60238        -0.385497      0.147687     -0.080024
      3.11410     13.05218      9.70878        -0.157264      0.130738      0.185874
      3.78621      5.09584      9.75491        -0.855672      0.464051      0.059248
      3.84882     15.88433      9.88470         0.177906      0.119637      0.138301
      0.88754      6.89392     10.76527         0.158855     -0.007280     -0.189374
      1.59099      4.48917     10.81727         0.242698     -0.068016      0.461467
      1.55289      9.68999     10.86189        -0.167056      0.031792     -0.176956
      0.75552     12.47090     10.86620         0.236003     -0.292081      0.036501
      0.71742      1.61363     10.91081        -0.119736      0.058541     -0.442460
      1.42087     15.26697     10.96281        -0.070050     -0.374899     -0.737251
      3.01885      6.28116     11.83236        -0.020335      0.228949     -0.054017
      3.18198      0.99484     11.98839        -0.100858     -0.030780      0.242734
      3.81945      9.03834     11.99669        -0.124206     -0.126732     -0.346527
      3.90639     14.65420     12.02990        -0.121855      0.192723     -0.129073
      3.06393     11.78314     12.06387         0.089490     -0.082357      0.046111
      3.89940      3.73569     12.12939        -0.228217      0.016994      0.886946
      0.71742      0.37605     13.06597         0.228217     -0.016994     -0.886946
      1.55289      8.38669     13.13149        -0.089490      0.082357     -0.046111
      0.71043      5.51563     13.16546         0.121855     -0.192723      0.129073
      0.79738     11.13149     13.19867         0.124206      0.126732      0.346527
      1.43484      3.11690     13.20697         0.100858      0.030780     -0.242734
      1.59798     13.88867     13.36300         0.020335     -0.228949      0.054017
      3.19596      4.90287     14.23255         0.070050      0.374899      0.737251
      3.89940      2.49811     14.28455         0.119736     -0.058541      0.442460
      3.86131      7.69893     14.32916        -0.236003      0.292081     -0.036501
      3.06393     10.47984     14.33347         0.167056     -0.031792      0.176956
      3.02583     15.68066     14.37809        -0.242698      0.068016     -0.461467
      3.72928     13.27591     14.43009        -0.158855      0.007280      0.189374
      0.76801      4.28550     15.31066        -0.177906     -0.119637     -0.138301
      0.83061     15.07399     15.44045         0.855672     -0.464051     -0.059248
      1.50273      7.11765     15.48658         0.157264     -0.130738     -0.185874
      1.59919     12.70081     15.59298         0.385497     -0.147687      0.080024
      0.79647      9.80066     15.68907         0.272567      0.373855     -0.023518
      1.59635      1.75041     15.63286        -0.005886     -0.466604     -0.540176
      3.00996     14.52186     16.57287        -0.234253      0.083729      0.168289
      3.88688      6.53585     16.77449         0.162208     -0.189683     -0.074063
      3.07444      3.60283     16.72604         0.262783      0.276258      0.029830
      3.13010      9.23808     16.69055        -0.068567      0.133544      0.153795
      2.85022      1.22485     17.90843        -0.583534      0.297120      0.589938
      3.90280     11.87527     16.83778         0.167719     -0.218201      0.388586
      0.79589      3.03779     17.78857        -0.002315      0.032959      0.203301
      1.56643      5.73826     17.84489        -0.212046     -0.305534      0.011865
      0.67999     15.87102     18.09452         0.000728      0.346043      0.187968
      2.55680      1.72890      8.12028        -0.173413      0.241692     -0.474624
      2.37798      5.95003     10.20152         0.094330      0.065656      0.211770
      0.00000      0.10572     11.47782         0.520018     -0.284325      0.336973
      0.00000      4.00602     13.71754        -0.520018      0.284325     -0.336973
      2.23884     14.21980     14.99384        -0.094330     -0.065656     -0.211770
      2.06002      2.38284     17.07508         0.173413     -0.241692      0.474624
      0.17727     11.97642      9.20140        -0.257898      0.188563     -0.197654
      2.30841     10.08492     12.59768        -0.000000      0.000000      0.000000
      4.43956      8.19341     15.99396         0.257898     -0.188563      0.197654
      0.70778      4.19597      8.05613        -0.302731      0.168446      1.209682
      4.50087     15.41076      8.11824        -0.152376     -0.109241      0.219045
      2.17766      9.25368      9.12903         0.394261     -0.024258      0.931267
      2.29339     14.75768      9.14329         0.286656      0.008108      0.111683
      4.60115      8.58101     10.15337         0.257779      0.177287     -0.112834
      0.01380      3.42681     10.27336         0.126580     -0.388743     -0.754376
      2.30841      2.71956     11.44192        -0.587600      0.306128      0.413850
      2.30841     13.54745     11.51227         0.490732     -0.223363     -0.004338
      0.00000      7.28607     12.52733         0.254693     -0.174876     -0.343023
      4.61682     12.88377     12.66803        -0.254693      0.174876      0.343023
      2.30841      6.62238     13.68309        -0.490732      0.223363      0.004338
      2.30841      1.39219     13.75344         0.587600     -0.306128     -0.413850
      4.60303      0.68493     14.92200        -0.126580      0.388743      0.754376
      0.01567     11.58882     15.04199        -0.257779     -0.177287      0.112834
      2.32344      5.41215     16.05207        -0.286656     -0.008108     -0.111683
      2.43916     10.91615     16.06633        -0.394261      0.024258     -0.931267
      0.11595      4.75907     17.07712         0.152376      0.109241     -0.219045
      3.90904     15.97386     17.13923         0.302731     -0.168446     -1.209682
 -----------------------------------------------------------------------------------
    total drift:                                0.000195      0.000751     -0.000544
```

The slab's point 2:

```
       N       E                     dE             d eps       ncg     rms          rms(c)
DAV:   1    -0.151370720233E+04   -0.15137E+04   -0.12807E+03  5952   0.125E+02    0.964E+00
DAV:   2    -0.152926446818E+04   -0.15557E+02   -0.14280E+02  9488   0.585E+01    0.631E+00
DAV:   3    -0.152954962339E+04   -0.28516E+00   -0.38504E+00  9336   0.878E+00    0.514E+00
DAV:   4    -0.152953581778E+04    0.13806E-01   -0.76782E-01  9336   0.224E+00    0.484E+00
DAV:   5    -0.152946957432E+04    0.66243E-01   -0.26659E-01  8736   0.101E+00    0.386E+00
DAV:   6    -0.152943339648E+04    0.36178E-01   -0.24123E-01  8312   0.150E+00    0.188E+00
DAV:   7    -0.152944632793E+04   -0.12931E-01   -0.10606E-01  8256   0.817E-01    0.118E+00
DAV:   8    -0.152944635281E+04   -0.24887E-04   -0.24699E-02  9248   0.629E-01    0.858E-01
DAV:   9    -0.152944692553E+04   -0.57271E-03   -0.16399E-02  8936   0.273E-01    0.583E-01
DAV:  10    -0.152944622465E+04    0.70088E-03   -0.30832E-03  8872   0.164E-01    0.345E-01
DAV:  11    -0.152944694269E+04   -0.71805E-03   -0.15378E-03  8992   0.115E-01    0.189E-01
DAV:  12    -0.152944694424E+04   -0.15454E-05   -0.64147E-04  7896   0.642E-02    0.149E-01
DAV:  13    -0.152944708513E+04   -0.14089E-03   -0.49133E-04  7088   0.559E-02    0.812E-02
DAV:  14    -0.152944727210E+04   -0.18697E-03   -0.20820E-04  5872   0.477E-02    0.319E-02
DAV:  15    -0.152944735433E+04   -0.82229E-04   -0.74272E-05  4424   0.399E-02    0.185E-02
DAV:  16    -0.152944745239E+04   -0.98061E-04   -0.32265E-05  3904   0.326E-02    0.150E-02
DAV:  17    -0.152944757780E+04   -0.12541E-03   -0.35556E-05  4104   0.299E-02    0.135E-02
DAV:  18    -0.152944764258E+04   -0.64786E-04   -0.20807E-05  3752   0.303E-02    0.486E-03
DAV:  19    -0.152944777975E+04   -0.13717E-03   -0.83366E-05  5152   0.262E-02    0.804E-03
DAV:  20    -0.152944780214E+04   -0.22390E-04   -0.11781E-05  3544   0.247E-02
   1 F= -.15294478E+04 E0= -.15294367E+04  d E =-.221688E-01

  FREE ENERGIE OF THE ION-ELECTRON SYSTEM (eV)
  ---------------------------------------------------
  free  energy   TOTEN  =     -1529.44780214 eV

  energy  without entropy=    -1529.42563331  energy(sigma->0) =    -1529.43671773
```

The slab's point 3, which is its lowest:

```
       N       E                     dE             d eps       ncg     rms          rms(c)
DAV:   1    -0.152667227824E+04   -0.15267E+04   -0.26285E+02  5528   0.480E+01    0.559E+00
DAV:   2    -0.152947193527E+04   -0.27997E+01   -0.20491E+01  9264   0.194E+01    0.413E+00
DAV:   3    -0.152951444832E+04   -0.42513E-01   -0.72623E-01  9352   0.305E+00    0.266E+00
DAV:   4    -0.152953047072E+04   -0.16022E-01   -0.56848E-01  9312   0.111E+00    0.276E+00
DAV:   5    -0.152948171424E+04    0.48756E-01   -0.18150E-01  8608   0.640E-01    0.163E+00
DAV:   6    -0.152948912287E+04   -0.74086E-02   -0.30795E-02  7984   0.472E-01    0.987E-01
DAV:   7    -0.152949313256E+04   -0.40097E-02   -0.24070E-02  8328   0.383E-01    0.634E-01
DAV:   8    -0.152949379657E+04   -0.66401E-03   -0.48930E-03  9216   0.259E-01    0.627E-01
DAV:   9    -0.152949332425E+04    0.47232E-03   -0.33446E-03  9160   0.159E-01    0.438E-01
DAV:  10    -0.152949376213E+04   -0.43788E-03   -0.40431E-04  8176   0.773E-02    0.341E-01
DAV:  11    -0.152949377627E+04   -0.14135E-04   -0.51616E-04  7576   0.560E-02    0.181E-01
DAV:  12    -0.152949385925E+04   -0.82983E-04   -0.79584E-05  4544   0.482E-02    0.110E-01
DAV:  13    -0.152949384290E+04    0.16354E-04   -0.17458E-04  5464   0.449E-02
   1 F= -.15294938E+04 E0= -.15294825E+04  d E =-.227453E-01

  FREE ENERGIE OF THE ION-ELECTRON SYSTEM (eV)
  ---------------------------------------------------
  free  energy   TOTEN  =     -1529.49384290 eV

  energy  without entropy=    -1529.47109757  energy(sigma->0) =    -1529.48247023

 POSITION                                       TOTAL-FORCE (eV/Angst)
 -----------------------------------------------------------------------------------
      3.95601      4.19190      7.08121         0.000955     -0.017797     -0.079030
      3.05456     14.51034      7.34189         0.029911      0.045362      0.012629
      3.80289      1.11352      7.37339        -0.007382     -0.016825      0.011072
      0.70020      8.37760      8.32524        -0.014862      0.004781      0.011104
      1.78645      2.96823      7.25240         0.097889     -0.094766     -0.154628
      1.48021     10.96145      8.52041        -0.007984     -0.018629     -0.010204
      1.52910      0.55590      8.44986        -0.019767     -0.051831      0.008737
      0.70544     13.69880      8.46152        -0.002150      0.023956      0.021919
      1.61280      5.67469      8.60995         0.054658      0.015201     -0.051234
      2.99485      2.39618      9.55589         0.082703      0.079762      0.112494
      3.80718     10.38406      9.53644        -0.004392     -0.030809     -0.015027
      2.99247      7.49651      9.60358        -0.007032      0.010931      0.008623
      3.09955     13.08339      9.70833        -0.008496      0.033900      0.035695
      3.75535      5.09905      9.73265        -0.128914      0.130895     -0.052249
      3.85745     15.92889      9.89951        -0.006816     -0.008104      0.004595
      0.88754      6.89392     10.76527         0.036305      0.140954     -0.311791
      1.59099      4.48917     10.81727         0.018235     -0.233323      0.334385
      1.55289      9.68999     10.86189        -0.300761      0.105419      0.217004
      0.75552     12.47090     10.86620         0.132835     -0.297619     -0.145081
      0.71742      1.61363     10.91081        -0.064689      0.084239     -0.381570
      1.42087     15.26697     10.96281        -0.120309     -0.232628     -0.633845
      3.01885      6.28116     11.83236        -0.005902      0.227069     -0.178617
      3.18198      0.99484     11.98839        -0.148860      0.031077      0.275513
      3.81945      9.03834     11.99669        -0.065084     -0.160410     -0.370342
      3.90639     14.65420     12.02990        -0.099436      0.229132     -0.150345
      3.06393     11.78314     12.06387         0.071376     -0.061414      0.011438
      3.89940      3.73569     12.12939        -0.360162      0.043106      0.955910
      0.71742      0.37605     13.06597         0.360162     -0.043106     -0.955910
      1.55289      8.38669     13.13149        -0.071376      0.061414     -0.011438
      0.71043      5.51563     13.16546         0.099436     -0.229132      0.150345
      0.79738     11.13149     13.19867         0.065084      0.160410      0.370342
      1.43484      3.11690     13.20697         0.148860     -0.031077     -0.275513
      1.59798     13.88867     13.36300         0.005902     -0.227069      0.178617
      3.19596      4.90287     14.23255         0.120309      0.232628      0.633845
      3.89940      2.49811     14.28455         0.064689     -0.084239      0.381570
      3.86131      7.69893     14.32916        -0.132835      0.297619      0.145081
      3.06393     10.47984     14.33347         0.300761     -0.105419     -0.217004
      3.02583     15.68066     14.37809        -0.018235      0.233323     -0.334385
      3.72928     13.27591     14.43009        -0.036305     -0.140954      0.311791
      0.75938      4.24094     15.29585         0.006816      0.008104     -0.004595
      0.86147     15.07078     15.46271         0.128914     -0.130895      0.052249
      1.51727      7.08644     15.48703         0.008496     -0.033900     -0.035695
      1.62435     12.67332     15.59178         0.007032     -0.010931     -0.008623
      0.80965      9.78577     15.65892         0.004392      0.030809      0.015027
      1.62198      1.71556     15.63947        -0.082703     -0.079762     -0.112494
      3.00402     14.49515     16.58541        -0.054658     -0.015201      0.051234
      3.91139      6.47104     16.73384         0.002150     -0.023956     -0.021919
      3.08773      3.55584     16.74550         0.019767      0.051831     -0.008737
      3.13661      9.20838     16.67495         0.007984      0.018629      0.010204
      2.83037      1.14351     17.94296        -0.097889      0.094766      0.154628
      3.91663     11.79223     16.87012         0.014862     -0.004781     -0.011104
      0.81394      2.99823     17.82197         0.007382      0.016825     -0.011072
      1.56226      5.65949     17.85347        -0.029911     -0.045362     -0.012629
      0.66082     15.97793     18.11415        -0.000955      0.017797      0.079030
      2.53809      1.78906      8.07553        -0.052253      0.087478     -0.038526
      2.36221      5.96654     10.20989         0.027793      0.011005     -0.030931
      0.00000      0.10572     11.47782         0.549928     -0.243342      0.493264
      0.00000      4.00602     13.71754        -0.549928      0.243342     -0.493264
      2.25461     14.20329     14.98547        -0.027793     -0.011005      0.030931
      2.07874      2.32268     17.11983         0.052253     -0.087478      0.038526
      0.15389     12.01663      9.18652         0.011547      0.004391     -0.024480
      2.30841     10.08492     12.59768         0.000000     -0.000000      0.000000
      4.46294      8.15320     16.00884        -0.011547     -0.004391      0.024480
      0.67924      4.21722      8.10697        -0.156231     -0.017526      0.499905
      4.48602     15.46917      8.12770        -0.015348     -0.019141     -0.064840
      2.18773      9.27899      9.14998        -0.005893      0.035440      0.047326
      2.29866     14.80577      9.15103         0.014685      0.001104     -0.013790
      4.60112      8.59862     10.14165         0.011785      0.013086     -0.007841
      4.61416      3.41217     10.27707         0.205978     -0.103373     -0.338760
      2.30841      2.71956     11.44192        -0.652998      0.472106      0.389933
      2.30841     13.54745     11.51227         0.409857     -0.113537      0.018658
      0.00000      7.28607     12.52733         0.198916     -0.130873     -0.308967
      4.61682     12.88377     12.66803        -0.198916      0.130873      0.308967
      2.30841      6.62238     13.68309        -0.409857      0.113537     -0.018658
      2.30841      1.39219     13.75344         0.652998     -0.472106     -0.389933
      0.00267      0.69957     14.91829        -0.205978      0.103373      0.338760
      0.01570     11.57121     15.05371        -0.011785     -0.013086      0.007841
      2.31817      5.36407     16.04433        -0.014685     -0.001104      0.013790
      2.42910     10.89084     16.04538         0.005893     -0.035440     -0.047326
      0.13080      4.70066     17.06766         0.015348      0.019141      0.064840
      3.93759     15.95261     17.08839         0.156231      0.017526     -0.499905
 -----------------------------------------------------------------------------------
    total drift:                               -0.000142      0.001084     -0.000073
```

The whole job in r²SCAN+rVV10, with the crystal's run, took 272 minutes on a machine with 16 CPU cores. For each point the relaxation's driver returned the following. Its force is the largest on a free atom, after the crystal's are taken off.

| Point | Energy (eV) | Work added back (eV) | Largest force (eV/Å) | Surface energy (J/m²) | Expected further fall (J/m²) | Electronic cycles |
| --- | --- | --- | --- | --- | --- | --- |
| 1 | −1529.0863 | 0.0095 | 1.258 | 2.2871 | 0.0463 | 15 |
| 2 | −1529.4367 | 0.0133 | 0.607 | 2.2497 | 0.0070 | 20 |
| 3 | −1529.4825 | 0.0137 | 0.524 | 2.2448 | 0.0030 | 13 |

At the lowest point, γ = (E_slab + W − N e_crystal)/2A = (−1529.4825 + (0.0137) − 81 × (−19.13880))/(2 × 74.14) = 0.14011 eV/Å², or 2.245 J/m². PET-MAD gave 1.988. The largest force on a held atom is 1.02 eV/Å. The relaxation ends here, since a further step is expected to gain under 0.004 J/m².

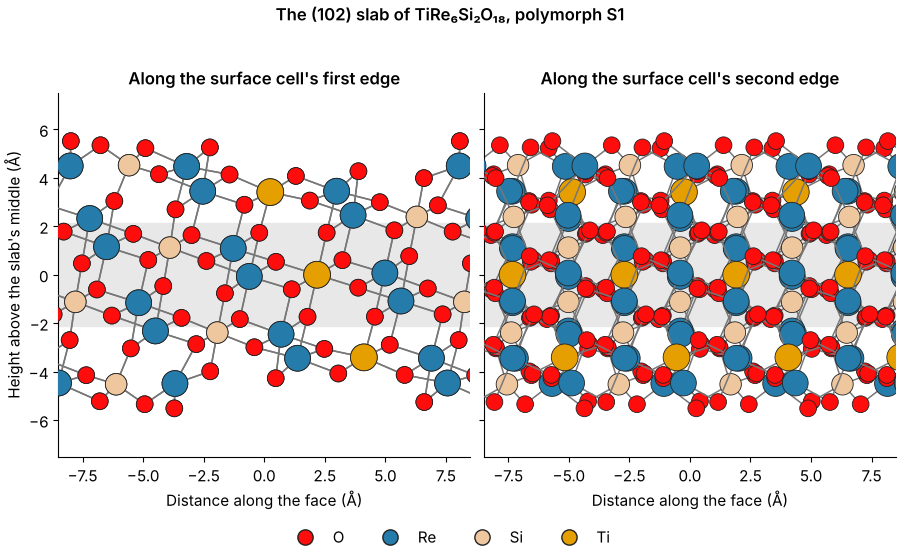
The (102) slab at its lowest point in DFT, seen edge on from two directions, with vacuum above and below. The grey band spans the atoms that were held where the crystal has them.

To test the thickness, the same cut is relaxed in PET-MAD with more repeats and a deeper skin of free atoms, in the cut's own symmetry. It returned:

| Atoms | Thickness (Å) | Energy (eV) | Crystal's energy per atom (eV) | γ (J/m²) |
| --- | --- | --- | --- | --- |
| 81 | 10.50 | −741.1642 | −9.377305 | 1.9879 |
| 108 | 13.96 | −994.5481 | −9.377305 | 1.9667 |

Once relaxed it has O outermost. The atom that moved most is O 1, by 2.30 Å. The atoms are numbered in the order of VASP's output. In the table x and y lie in the face and z is the height above the slab's middle, all in Å. The move is from the atom's place in the crystal, and a positive outward move is away from the middle. Neighbours are counted out to the bonds' cutoffs.

| Atom | x | y | z | Move | Outward | Neighbours in the crystal, as cut and relaxed |
| --- | --- | --- | --- | --- | --- | --- |
| O 1 | 3.956 | 4.192 | −5.516 | 2.305 | +0.269 | 3, 1, 1 |
| O 2 | 3.055 | 14.510 | −5.256 | 0.075 | +0.057 | 3, 2, 2 |
| O 3 | 3.803 | 1.114 | −5.224 | 0.167 | +0.122 | 3, 2, 2 |
| O 4 | 0.700 | 8.378 | −4.272 | 0.113 | +0.040 | 3, 2, 2 |
| O 5 | 1.786 | 2.968 | −5.345 | 1.563 | +1.269 | 3, 3, 2 |
| O 6 | 1.480 | 10.961 | −4.077 | 0.075 | +0.009 | 3, 2, 2 |
| O 7 | 1.529 | 0.556 | −4.148 | 0.136 | +0.113 | 3, 3, 3 |
| O 8 | 0.705 | 13.699 | −4.136 | 0.163 | +0.135 | 3, 3, 3 |
| O 9 | 1.613 | 5.675 | −3.988 | 0.077 | +0.052 | 3, 2, 2 |
| O 10 | 2.995 | 2.396 | −3.042 | 0.060 | +0.043 | 3, 3, 3 |
| O 11 | 3.807 | 10.384 | −3.061 | 0.139 | +0.128 | 3, 3, 3 |
| O 12 | 2.992 | 7.497 | −2.994 | 0.099 | +0.095 | 3, 3, 3 |
| O 13 | 3.100 | 13.083 | −2.889 | 0.046 | +0.023 | 3, 3, 3 |
| O 14 | 3.755 | 5.099 | −2.865 | 0.017 | +0.007 | 3, 3, 3 |
| O 15 | 3.857 | 15.929 | −2.698 | 0.069 | −0.004 | 3, 3, 3 |
| O 16 | 0.888 | 6.894 | −1.832 | held |  | 3, 3, 3 |
| O 17 | 1.591 | 4.489 | −1.780 | held |  | 3, 3, 3 |
| O 18 | 1.553 | 9.690 | −1.736 | held |  | 3, 3, 3 |
| O 19 | 0.756 | 12.471 | −1.731 | held |  | 3, 3, 3 |
| O 20 | 0.717 | 1.614 | −1.687 | held |  | 3, 3, 3 |
| O 21 | 1.421 | 15.267 | −1.635 | held |  | 3, 3, 3 |
| O 22 | 3.019 | 6.281 | −0.765 | held |  | 3, 3, 3 |
| O 23 | 3.182 | 0.995 | −0.609 | held |  | 3, 3, 3 |
| O 24 | 3.819 | 9.038 | −0.601 | held |  | 3, 3, 3 |
| O 25 | 3.906 | 14.654 | −0.568 | held |  | 3, 3, 3 |
| O 26 | 3.064 | 11.783 | −0.534 | held |  | 3, 3, 3 |
| O 27 | 3.899 | 3.736 | −0.468 | held |  | 3, 3, 3 |
| O 28 | 0.717 | 0.376 | 0.468 | held |  | 3, 3, 3 |
| O 29 | 1.553 | 8.387 | 0.534 | held |  | 3, 3, 3 |
| O 30 | 0.710 | 5.516 | 0.568 | held |  | 3, 3, 3 |
| O 31 | 0.797 | 11.131 | 0.601 | held |  | 3, 3, 3 |
| O 32 | 1.435 | 3.117 | 0.609 | held |  | 3, 3, 3 |
| O 33 | 1.598 | 13.889 | 0.765 | held |  | 3, 3, 3 |
| O 34 | 3.196 | 4.903 | 1.635 | held |  | 3, 3, 3 |
| O 35 | 3.899 | 2.498 | 1.687 | held |  | 3, 3, 3 |
| O 36 | 3.861 | 7.699 | 1.731 | held |  | 3, 3, 3 |
| O 37 | 3.064 | 10.480 | 1.736 | held |  | 3, 3, 3 |
| O 38 | 3.026 | 15.681 | 1.780 | held |  | 3, 3, 3 |
| O 39 | 3.729 | 13.276 | 1.832 | held |  | 3, 3, 3 |
| O 40 | 0.759 | 4.241 | 2.698 | 0.069 | −0.004 | 3, 3, 3 |
| O 41 | 0.861 | 15.071 | 2.865 | 0.017 | +0.007 | 3, 3, 3 |
| O 42 | 1.517 | 7.086 | 2.889 | 0.046 | +0.023 | 3, 3, 3 |
| O 43 | 1.624 | 12.673 | 2.994 | 0.099 | +0.095 | 3, 3, 3 |
| O 44 | 0.810 | 9.786 | 3.061 | 0.139 | +0.128 | 3, 3, 3 |
| O 45 | 1.622 | 1.716 | 3.042 | 0.060 | +0.043 | 3, 3, 3 |
| O 46 | 3.004 | 14.495 | 3.988 | 0.077 | +0.052 | 3, 2, 2 |
| O 47 | 3.911 | 6.471 | 4.136 | 0.163 | +0.135 | 3, 3, 3 |
| O 48 | 3.088 | 3.556 | 4.148 | 0.136 | +0.113 | 3, 3, 3 |
| O 49 | 3.137 | 9.208 | 4.077 | 0.075 | +0.009 | 3, 2, 2 |
| O 50 | 2.830 | 1.144 | 5.345 | 1.563 | +1.269 | 3, 3, 2 |
| O 51 | 3.917 | 11.792 | 4.272 | 0.113 | +0.040 | 3, 2, 2 |
| O 52 | 0.814 | 2.998 | 5.224 | 0.167 | +0.122 | 3, 2, 2 |
| O 53 | 1.562 | 5.659 | 5.256 | 0.075 | +0.057 | 3, 2, 2 |
| O 54 | 0.661 | 15.978 | 5.516 | 2.305 | +0.269 | 3, 1, 1 |
| Si 55 | 2.538 | 1.789 | −4.522 | 0.389 | −0.065 | 6, 4, 4 |
| Si 56 | 2.362 | 5.967 | −2.388 | 0.074 | +0.040 | 6, 6, 6 |
| Si 57 | 0.000 | 0.106 | −1.120 | held |  | 6, 6, 6 |
| Si 58 | 0.000 | 4.006 | 1.120 | held |  | 6, 6, 6 |
| Si 59 | 2.255 | 14.203 | 2.388 | 0.074 | +0.040 | 6, 6, 6 |
| Si 60 | 2.079 | 2.323 | 4.522 | 0.389 | −0.065 | 6, 4, 4 |
| Ti 61 | 0.154 | 12.017 | −3.411 | 0.174 | −0.056 | 6, 5, 5 |
| Ti 62 | 2.308 | 10.085 | 0.000 | held |  | 6, 6, 6 |
| Ti 63 | −0.154 | 8.153 | 3.411 | 0.174 | −0.056 | 6, 5, 5 |
| Re 64 | 0.679 | 4.217 | −4.491 | 0.850 | −0.132 | 6, 4, 4 |
| Re 65 | −0.131 | 15.469 | −4.470 | 0.170 | −0.083 | 6, 5, 5 |
| Re 66 | 2.188 | 9.279 | −3.448 | 0.151 | −0.090 | 6, 5, 5 |
| Re 67 | 2.299 | 14.806 | −3.447 | 0.086 | +0.050 | 6, 6, 6 |
| Re 68 | −0.016 | 8.599 | −2.456 | 0.077 | +0.074 | 6, 6, 6 |
| Re 69 | −0.003 | 3.412 | −2.321 | 0.030 | +0.009 | 6, 6, 5 |
| Re 70 | 2.308 | 2.720 | −1.156 | held |  | 6, 6, 6 |
| Re 71 | 2.308 | 13.547 | −1.085 | held |  | 6, 6, 6 |
| Re 72 | 0.000 | 7.286 | −0.070 | held |  | 6, 6, 6 |
| Re 73 | 0.000 | 12.884 | 0.070 | held |  | 6, 6, 6 |
| Re 74 | 2.308 | 6.622 | 1.085 | held |  | 6, 6, 6 |
| Re 75 | 2.308 | 1.392 | 1.156 | held |  | 6, 6, 6 |
| Re 76 | 0.003 | 0.700 | 2.321 | 0.030 | +0.009 | 6, 6, 5 |
| Re 77 | 0.016 | 11.571 | 2.456 | 0.077 | +0.074 | 6, 6, 6 |
| Re 78 | 2.318 | 5.364 | 3.447 | 0.086 | +0.050 | 6, 6, 6 |
| Re 79 | 2.429 | 10.891 | 3.448 | 0.151 | −0.090 | 6, 5, 5 |
| Re 80 | 0.131 | 4.701 | 4.470 | 0.170 | −0.083 | 6, 5, 5 |
| Re 81 | −0.679 | 15.953 | 4.491 | 0.850 | −0.132 | 6, 4, 4 |

These are the cut slab's bonds that have an atom within 2 Å of the outermost ones, with the same pairs of atoms after relaxing.

| Bond | Count | Mean and range as cut (Å) | Relaxed (Å) |
| --- | --- | --- | --- |
| Re–O | 32 | 2.006 (2.00 to 2.01) | 2.069 (1.69 to 3.54) |
| Si–O | 10 | 1.761 (1.76) | 1.662 (1.60 to 1.79) |
| Ti–O | 4 | 1.934 (1.93) | 1.867 (1.82 to 1.91) |

No surface stress is taken from this slab, since a held atom is under more than 0.5 eV/Å or has lost a neighbour.

By Tersoff and Hamann's rule, an STM's current follows the density of the states between the Fermi level and the bias, at the tip. The tip is set to follow the density that those states have on average 2.5 Å above the outermost atom, or 8 times their largest near 5 Å if that is more. From VASP's partial densities the program returned:

| States | Window on the slab's zero (eV) | Levels in it | Density followed (e/Å³) | Lowest and highest tip (Å) | Corrugation (Å) |
| --- | --- | --- | --- | --- | --- |
| filled | 0.28 to 0.78 | 20 | 8.02e−06 | −0.19 and 2.49 | at least 2.68 |
| empty | 0.78 to 1.28 | 20 | 5.89e−06 | 0.15 and 2.97 | 2.82 |

The tip is kept between −2.0 and 5 Å. An image that rests on few levels depends on the k-mesh. A crystal with a gap would have to be doped, or be a thin film on a conductor, to be imaged.

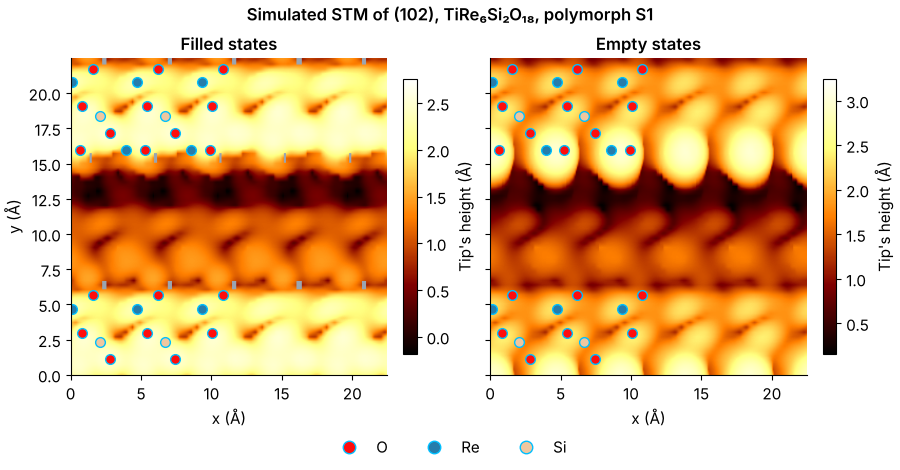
The (102) slab's upper side in a simulated constant-current STM, from its filled and empty states within 0.5 eV of the Fermi level. Heights are from the outermost atom, and the atoms within 1.2 Å of that are marked in the left half. In the grey areas the tip came within 1.5 Å of an atom, or within 0.15 Å of its lowest allowed height, before it reached that current, and gaps of under about 1 Å between such areas are grey too.

#### The (001) face

The slab has 54 atoms in 1 repeat of the crystal, and as cut is 13.9 Å thick between its outermost atoms, with 14.7 Å of vacuum. Its surface cell is 4.617 by 7.997 Å at 90.0°, with an area of 36.92 Å², and its k-mesh is 5×3×1. The cut breaks 6 Si–O bonds in each surface cell. For speed the projectors are applied in real space, here and in the crystal's run. The cell is twice the face's smallest, so that a plane of atoms can be shared between the two sides. Its two sides differ, so a dipole correction is applied, and the energy is the mean of the two. The 20 atoms nearest the middle are held.

The crystal itself is calculated first, in a cell with the same surface vectors and a 5×3×2 mesh, so that errors of the mesh cancel. VASP printed:

```
  FREE ENERGIE OF THE ION-ELECTRON SYSTEM (eV)
  ---------------------------------------------------
  free  energy   TOTEN  =     -1033.49636193 eV

  energy  without entropy=    -1033.49636188  energy(sigma->0) =    -1033.49636191

 POSITION                                       TOTAL-FORCE (eV/Angst)
 -----------------------------------------------------------------------------------
     -6.16972     -2.68969     13.29776         0.000803      0.003115      0.035009
     -8.52321     -1.23051      8.41121        -0.000472      0.000817     -0.000593
     -6.05166     -0.00000      3.90466         0.002592     -0.000314      0.012691
     -5.33424     -1.24261      6.35172         0.001024      0.002402     -0.012691
     -5.32726     -1.23051      1.84518        -0.001008     -0.001528      0.001493
     -5.37234     -1.30860     10.88404        -0.000803     -0.003115     -0.035009
     -6.21480     -2.76778      8.41121         0.001008      0.001528     -0.001493
     -6.20782     -2.75568      3.90466        -0.001024     -0.002402      0.012691
     -7.72261     -0.00000     10.88404         0.003099     -0.000862     -0.035009
     -7.79881     -0.00000      6.35172        -0.002592      0.000314     -0.012691
     -7.81278      0.00000      1.84518         0.001827      0.000109      0.001493
     -1.59099      2.75568      3.90466        -0.002019      0.003496      0.013366
     -8.47813     -1.30860     13.29776         0.000306     -0.000530      0.035768
     -6.03769      0.00000      8.41121        -0.001827     -0.000109     -0.001493
     -6.12786     -0.00000     13.29776        -0.003099      0.000862      0.035009
     -7.64266     -2.75568      6.35172         0.002019     -0.003496     -0.013366
     -0.75552      1.30860     10.88404        -0.000306      0.000530     -0.035768
     -0.71043      1.23051      1.84518         0.000472     -0.000817      0.000593
     -3.86131      1.30860     13.29776         0.000803      0.003115      0.035009
     -3.90639     -1.23051      8.41121        -0.000472      0.000817     -0.000593
     -1.43484     -0.00000      3.90466         0.002592     -0.000314      0.012691
     -3.02583      2.75568      6.35172         0.001024      0.002402     -0.012691
     -3.01885      2.76778      1.84518        -0.001008     -0.001528      0.001493
     -3.06393      2.68969     10.88404        -0.000803     -0.003115     -0.035009
     -3.90639      1.23051      8.41121         0.001008      0.001528     -0.001493
     -3.89940      1.24261      3.90466        -0.001024     -0.002402      0.012691
     -3.10579     -0.00000     10.88404         0.003099     -0.000862     -0.035009
     -3.18198      0.00000      6.35172        -0.002592      0.000314     -0.012691
     -3.19595      0.00000      1.84518         0.001827      0.000109      0.001493
     -3.89940     -1.24261      3.90466        -0.002019      0.003496      0.013366
     -3.86131     -1.30860     13.29776         0.000306     -0.000530      0.035768
     -1.42087      0.00000      8.41121        -0.001827     -0.000109     -0.001493
     -1.51104      0.00000     13.29776        -0.003099      0.000862      0.035009
     -5.33424      1.24261      6.35172         0.002019     -0.003496     -0.013366
     -5.37234      1.30860     10.88404        -0.000306      0.000530     -0.035768
     -5.32726      1.23051      1.84518         0.000472     -0.000817      0.000593
      0.00000      0.00000      2.87938        -0.000004      0.000007     -0.023264
      0.00000      0.00000      7.37701         0.000004     -0.000007      0.023264
     -4.61682      0.00000      2.87938        -0.000004      0.000007     -0.023264
     -4.61682      0.00000      7.37701         0.000004     -0.000007      0.023264
      0.00000      0.00000     12.09090        -0.000000      0.000000      0.000000
     -4.61682      0.00000     12.09090        -0.000000      0.000000      0.000000
     -6.92523      1.33276      5.12819         0.000068      0.000039      0.000000
     -6.92523      1.33276      9.62873         0.003761      0.004619      0.036935
     -6.92523      1.33276      0.62765         0.005881      0.000948     -0.036935
     -6.92524     -1.33276      9.62873        -0.005881     -0.000948      0.036935
     -6.92524     -1.33276      5.12819        -0.000068     -0.000039      0.000000
     -6.92524     -1.33276      0.62765        -0.003761     -0.004619     -0.036935
     -2.30841      1.33276      5.12819         0.000068      0.000039      0.000000
     -2.30841      1.33276      9.62873         0.003761      0.004619      0.036935
     -2.30841      1.33276      0.62765         0.005881      0.000948     -0.036935
     -2.30841     -1.33276      9.62873        -0.005881     -0.000948      0.036935
     -2.30841     -1.33276      5.12819        -0.000068     -0.000039      0.000000
     -2.30841     -1.33276      0.62765        -0.003761     -0.004619     -0.036935
 -----------------------------------------------------------------------------------
    total drift:                               -0.000024      0.000042     -0.001874
```

Its 54 atoms have −1033.4964 eV, or −19.13882 eV each, and its largest force is 0.037 eV/Å. Those leftover forces are taken off the slab's, and the work that they do is added back to its energy, so that only the face moves the atoms.

The slab's point 1:

```
       N       E                     dE             d eps       ncg     rms          rms(c)
DAV:   1    -0.102050240053E+04   -0.10205E+04   -0.69852E-04  2584   0.716E-02    0.426E-01
DAV:   2    -0.102051259269E+04   -0.10192E-01   -0.12658E-01  4512   0.571E-01    0.643E-01
DAV:   3    -0.102050255034E+04    0.10042E-01   -0.37000E-02  5136   0.487E-01    0.295E-01
DAV:   4    -0.102050233245E+04    0.21790E-03   -0.10694E-03  4504   0.947E-02    0.280E-01
DAV:   5    -0.102050249528E+04   -0.16283E-03   -0.33758E-04  4880   0.771E-02    0.116E-01
DAV:   6    -0.102050247788E+04    0.17399E-04   -0.76100E-05  2592   0.355E-02    0.829E-02
DAV:   7    -0.102050256391E+04   -0.86028E-04   -0.36480E-05  3072   0.290E-02    0.630E-02
DAV:   8    -0.102050261845E+04   -0.54540E-04   -0.54169E-05  2536   0.335E-02    0.373E-02
DAV:   9    -0.102050273199E+04   -0.11354E-03   -0.28476E-05  2616   0.252E-02    0.191E-02
DAV:  10    -0.102050276411E+04   -0.32119E-04   -0.15646E-05  2384   0.309E-02    0.119E-02
DAV:  11    -0.102050278854E+04   -0.24431E-04   -0.62311E-06  2232   0.160E-02    0.107E-02
DAV:  12    -0.102050281307E+04   -0.24527E-04   -0.43917E-06  2232   0.205E-02    0.999E-03
DAV:  13    -0.102050290024E+04   -0.87178E-04   -0.25188E-05  2784   0.153E-02    0.618E-03
DAV:  14    -0.102050292181E+04   -0.21567E-04   -0.85421E-06  2224   0.172E-02    0.364E-03
DAV:  15    -0.102050293032E+04   -0.85115E-05   -0.30396E-06  2192   0.110E-02
   1 F= -.10205029E+04 E0= -.10204995E+04  d E =-.691249E-02

  FREE ENERGIE OF THE ION-ELECTRON SYSTEM (eV)
  ---------------------------------------------------
  free  energy   TOTEN  =     -1020.50293032 eV

  energy  without entropy=    -1020.49601783  energy(sigma->0) =    -1020.49947408

 dipolmoment          -0.000000      0.000000     -0.013287 electrons x Angstroem

 POSITION                                       TOTAL-FORCE (eV/Angst)
 -----------------------------------------------------------------------------------
     -6.12484      0.01262      8.29253         0.244119      0.034700     -0.092902
     -6.16112     -2.70188      8.40867        -0.110296     -0.304444     -0.411047
     -8.45214     -1.35361      8.36244        -0.282681      0.489618     -0.572777
     -1.50478     -0.01354      8.40867         0.318804     -0.056703     -0.411047
     -3.87375      1.31229      8.29253        -0.152110     -0.194063     -0.092902
     -3.89323     -1.25331      8.35555         0.183107     -0.317151      0.259230
     -5.32851     -1.24520     10.82750        -0.253925     -0.089500     -0.483418
     -7.81034      0.00516     10.82639         0.070898     -0.017172     -0.405735
     -7.64740     -2.74746     10.83382        -0.052046      0.090146     -0.450027
     -3.02454      2.76825     10.82639        -0.020578     -0.069986     -0.405735
     -3.18261     -0.00626     10.82750         0.204472      0.175155     -0.483418
     -5.32005      1.21802     10.80585        -0.041525      0.071923     -0.444554
     -8.52321     -1.23051     12.88183         0.017013     -0.029467      0.075589
     -6.21480     -2.76778     12.88183         0.001375      0.048171      0.087723
     -6.03769     -0.00000     12.88183        -0.037399      0.002185      0.086614
     -3.90639     -1.23051     12.88183         0.033597     -0.058192      0.122651
     -3.90639      1.23051     12.88183         0.016807      0.033481      0.086614
     -1.42087     -0.00000     12.88183        -0.042404      0.022895      0.087723
     -5.37234     -1.30860     15.35466         0.002223     -0.114346     -0.127985
     -7.72261      0.00000     15.35466         0.115527      0.047169     -0.183448
     -7.68075     -2.68969     15.35466        -0.100230      0.173604     -0.228894
     -3.06393      2.68969     15.35466        -0.098612     -0.076465     -0.183448
     -3.10579      0.00000     15.35466         0.097915     -0.059098     -0.127985
     -5.37234      1.30860     15.35466        -0.011762      0.020372     -0.068498
     -6.18506     -2.68590     17.75712         0.225386      0.088305      0.545736
     -8.49593     -1.27776     17.78256         0.029463     -0.051032      0.557246
     -6.11387     -0.02213     17.75911        -0.136643      0.007690      0.529041
     -3.84914      1.28541     17.75911         0.061662      0.122181      0.529041
     -3.85478     -1.31990     17.75761         0.044931     -0.077824      0.416220
     -1.50665      0.01518     17.75712        -0.189167     -0.151037      0.545736
     -5.36077     -1.28154     20.19886         0.032622      0.292220      0.458386
     -7.73846     -0.01328     20.31588        -0.254402     -0.038642      0.243118
     -7.64216     -2.75654     20.27079        -0.167590      0.290274     -0.186235
     -3.04451      2.69678     20.31588         0.160666      0.200998      0.243118
     -3.13501      0.00350     20.19886        -0.269381      0.117858      0.458386
     -5.38509      1.33067     20.24082         0.337589     -0.584721      0.695368
     -4.62882      0.02078      7.46634        -0.122513      0.212199      1.254945
     -6.92524     -3.99829     11.84763         0.003005     -0.005205      0.040579
     -4.61682      0.00000     11.84763         0.005161     -0.008938     -0.282467
     -9.21790     -0.02727     21.16244         0.101280     -0.175422     -1.277424
     -6.92524     -3.99829     16.56152         0.185641     -0.321539      0.291860
     -4.61682      0.00000     16.56152        -0.160685      0.278315     -0.126398
     -4.67162     -2.66645      9.60636        -0.209447      0.067049      0.140710
     -6.94799     -1.38546      9.53491         0.301582     -0.045625      1.192022
     -2.25140      1.32612      9.53491        -0.111278     -0.283990      1.192022
     -2.28022     -1.28577      9.60636         0.046657      0.214911      0.140710
     -4.61682     -2.66552     14.09935        -0.021376      0.026697      0.026615
     -6.92524     -1.33276     14.09935        -0.005681     -0.042522      0.089013
     -2.30841      1.33276     14.09935         0.039666     -0.016341      0.089013
     -2.30841     -1.33276     14.09935        -0.012432      0.031861      0.026615
     -4.59195     -2.61280     19.08392        -0.130967      0.031664     -1.354532
     -6.87310     -1.33677     19.01597         0.208265      0.032598     -0.378119
     -2.33101      1.28561     19.01597        -0.132363     -0.164064     -0.378119
     -2.36651     -1.32794     19.08392         0.038062      0.129253     -1.354532
 -----------------------------------------------------------------------------------
    total drift:                               -0.004309      0.005648      0.025677
```

The slab's point 2:

```
       N       E                     dE             d eps       ncg     rms          rms(c)
DAV:   1    -0.100599080089E+04   -0.10060E+04   -0.16488E+03  4048   0.146E+02    0.143E+01
DAV:   2    -0.102074700195E+04   -0.14756E+02   -0.12752E+02  6128   0.537E+01    0.108E+01
DAV:   3    -0.102090243147E+04   -0.15543E+00   -0.39305E+00  6120   0.824E+00    0.624E+00
DAV:   4    -0.102085991850E+04    0.42513E-01   -0.30472E-01  6256   0.220E+00    0.603E+00
DAV:   5    -0.102082526008E+04    0.34658E-01   -0.60358E-02  6168   0.988E-01    0.508E+00
DAV:   6    -0.102080705866E+04    0.18201E-01   -0.44243E-01  5296   0.260E+00    0.163E+00
DAV:   7    -0.102082163242E+04   -0.14574E-01   -0.94833E-02  5856   0.110E+00    0.115E+00
DAV:   8    -0.102082105387E+04    0.57856E-03   -0.81759E-03  6112   0.460E-01    0.995E-01
DAV:   9    -0.102082003712E+04    0.10167E-02   -0.53659E-03  6064   0.327E-01    0.692E-01
DAV:  10    -0.102082022795E+04   -0.19083E-03   -0.20820E-03  5840   0.169E-01    0.440E-01
DAV:  11    -0.102082065252E+04   -0.42457E-03   -0.55611E-04  5864   0.970E-02    0.289E-01
DAV:  12    -0.102082086539E+04   -0.21287E-03   -0.23629E-04  5472   0.698E-02    0.205E-01
DAV:  13    -0.102082112511E+04   -0.25973E-03   -0.15721E-04  4128   0.359E-02    0.117E-01
DAV:  14    -0.102082130614E+04   -0.18103E-03   -0.10212E-04  3576   0.340E-02    0.495E-02
DAV:  15    -0.102082141544E+04   -0.10930E-03   -0.29494E-05  2880   0.272E-02    0.339E-02
DAV:  16    -0.102082152364E+04   -0.10819E-03   -0.91039E-05  3832   0.286E-02    0.139E-02
DAV:  17    -0.102082156122E+04   -0.37583E-04   -0.10715E-04  3640   0.272E-02    0.238E-02
DAV:  18    -0.102082161107E+04   -0.49847E-04   -0.14640E-05  2696   0.224E-02    0.130E-02
DAV:  19    -0.102082152969E+04    0.81381E-04   -0.58689E-05  3288   0.194E-02    0.238E-02
DAV:  20    -0.102082156783E+04   -0.38147E-04   -0.10092E-05  2552   0.247E-02    0.136E-02
DAV:  21    -0.102082157078E+04   -0.29490E-05   -0.96919E-06  2512   0.133E-02
   1 F= -.10208216E+04 E0= -.10208216E+04  d E =-.159586E-05

  FREE ENERGIE OF THE ION-ELECTRON SYSTEM (eV)
  ---------------------------------------------------
  free  energy   TOTEN  =     -1020.82157078 eV

  energy  without entropy=    -1020.82156919  energy(sigma->0) =    -1020.82156999

 dipolmoment           0.000000      0.000000      0.076832 electrons x Angstroem
```

The slab's point 3:

```
       N       E                     dE             d eps       ncg     rms          rms(c)
DAV:   1    -0.100481201861E+04   -0.10048E+04   -0.16763E+03  4072   0.140E+02    0.147E+01
DAV:   2    -0.102057464001E+04   -0.15763E+02   -0.14001E+02  6104   0.552E+01    0.175E+01
DAV:   3    -0.102083864180E+04   -0.26400E+00   -0.49661E+00  6168   0.887E+00    0.675E+00
DAV:   4    -0.102075156701E+04    0.87075E-01   -0.36349E-01  6200   0.302E+00    0.536E+00
DAV:   5    -0.102069151809E+04    0.60049E-01   -0.62484E-01  5936   0.289E+00    0.443E+00
DAV:   6    -0.102068204615E+04    0.94719E-02   -0.84297E-01  5632   0.267E+00    0.318E+00
DAV:   7    -0.102069134539E+04   -0.92992E-02   -0.16797E-01  5456   0.142E+00    0.379E+00
DAV:   8    -0.102068491906E+04    0.64263E-02   -0.24510E-02  6336   0.743E-01    0.341E+00
DAV:   9    -0.102068358098E+04    0.13381E-02   -0.14525E-02  5984   0.468E-01    0.293E+00
DAV:  10    -0.102068490355E+04   -0.13226E-02   -0.18323E-03  5856   0.278E-01    0.245E+00
DAV:  11    -0.102068555856E+04   -0.65501E-03   -0.23814E-03  5240   0.184E-01    0.181E+00
DAV:  12    -0.102068562226E+04   -0.63700E-04   -0.62808E-04  6064   0.141E-01    0.142E+00
DAV:  13    -0.102068578562E+04   -0.16336E-03   -0.22465E-04  5488   0.880E-02    0.122E+00
DAV:  14    -0.102068654865E+04   -0.76303E-03   -0.23283E-04  5256   0.526E-02    0.797E-01
DAV:  15    -0.102068697780E+04   -0.42915E-03   -0.54851E-05  3352   0.439E-02    0.578E-01
DAV:  16    -0.102068758169E+04   -0.60389E-03   -0.13496E-04  4576   0.409E-02    0.393E-01
DAV:  17    -0.102068772501E+04   -0.14332E-03   -0.21453E-05  2776   0.290E-02    0.323E-01
DAV:  18    -0.102068793856E+04   -0.21354E-03   -0.15765E-05  2736   0.284E-02    0.256E-01
DAV:  19    -0.102068855113E+04   -0.61257E-03   -0.11380E-04  4024   0.479E-02    0.744E-02
DAV:  20    -0.102068862881E+04   -0.77682E-04   -0.36353E-05  2912   0.334E-02    0.475E-02
DAV:  21    -0.102068873422E+04   -0.10540E-03   -0.14848E-05  2640   0.282E-02    0.111E-02
DAV:  22    -0.102068890044E+04   -0.16622E-03   -0.32295E-05  3024   0.299E-02    0.670E-02
DAV:  23    -0.102068895251E+04   -0.52076E-04   -0.13177E-05  2568   0.283E-02    0.543E-02
DAV:  24    -0.102068900857E+04   -0.56062E-04   -0.14056E-05  2664   0.238E-02    0.604E-02
DAV:  25    -0.102068902770E+04   -0.19125E-04   -0.71455E-06  2360   0.240E-02    0.349E-02
DAV:  26    -0.102068905478E+04   -0.27078E-04   -0.84245E-06  2560   0.171E-02    0.287E-02
DAV:  27    -0.102068906379E+04   -0.90128E-05   -0.47205E-06  2312   0.186E-02
   1 F= -.10206891E+04 E0= -.10206867E+04  d E =-.471750E-02

  FREE ENERGIE OF THE ION-ELECTRON SYSTEM (eV)
  ---------------------------------------------------
  free  energy   TOTEN  =     -1020.68906379 eV

  energy  without entropy=    -1020.68434629  energy(sigma->0) =    -1020.68670504

 dipolmoment           0.000000      0.000000      0.015927 electrons x Angstroem
```

The slab's point 4, which is its lowest:

```
       N       E                     dE             d eps       ncg     rms          rms(c)
DAV:   1    -0.100654175000E+04   -0.10065E+04   -0.16725E+03  3960   0.146E+02    0.136E+01
DAV:   2    -0.102073839913E+04   -0.14197E+02   -0.12634E+02  6088   0.548E+01    0.804E+00
DAV:   3    -0.102090009358E+04   -0.16169E+00   -0.40415E+00  5992   0.830E+00    0.545E+00
DAV:   4    -0.102087448506E+04    0.25609E-01   -0.31706E-01  6280   0.228E+00    0.547E+00
DAV:   5    -0.102086035200E+04    0.14133E-01   -0.34997E-02  6192   0.701E-01    0.506E+00
DAV:   6    -0.102081361176E+04    0.46740E-01   -0.39473E-01  5224   0.239E+00    0.144E+00
DAV:   7    -0.102083454200E+04   -0.20930E-01   -0.13027E-01  6072   0.106E+00    0.112E+00
DAV:   8    -0.102083372979E+04    0.81221E-03   -0.80606E-03  6008   0.388E-01    0.945E-01
DAV:   9    -0.102083121591E+04    0.25139E-02   -0.50297E-03  6112   0.362E-01    0.652E-01
DAV:  10    -0.102083141340E+04   -0.19748E-03   -0.42149E-03  5776   0.249E-01    0.405E-01
DAV:  11    -0.102083166919E+04   -0.25579E-03   -0.63807E-04  6096   0.142E-01    0.254E-01
DAV:  12    -0.102083197335E+04   -0.30417E-03   -0.42452E-04  5328   0.715E-02    0.161E-01
DAV:  13    -0.102083213273E+04   -0.15937E-03   -0.12847E-04  4496   0.457E-02    0.102E-01
DAV:  14    -0.102083230527E+04   -0.17255E-03   -0.14285E-04  4056   0.378E-02    0.447E-02
DAV:  15    -0.102083241396E+04   -0.10869E-03   -0.75326E-05  3368   0.344E-02    0.232E-02
DAV:  16    -0.102083247502E+04   -0.61056E-04   -0.11892E-05  2512   0.238E-02    0.219E-02
DAV:  17    -0.102083237635E+04    0.98667E-04   -0.19801E-04  4008   0.299E-02    0.286E-02
DAV:  18    -0.102083245921E+04   -0.82864E-04   -0.27296E-05  2840   0.252E-02    0.180E-02
DAV:  19    -0.102083240187E+04    0.57341E-04   -0.25214E-05  2824   0.160E-02    0.174E-02
DAV:  20    -0.102083239029E+04    0.11582E-04   -0.11203E-05  2576   0.203E-02
   1 F= -.10208324E+04 E0= -.10208324E+04  d E =-.266058E-08

  FREE ENERGIE OF THE ION-ELECTRON SYSTEM (eV)
  ---------------------------------------------------
  free  energy   TOTEN  =     -1020.83239029 eV

  energy  without entropy=    -1020.83239029  energy(sigma->0) =    -1020.83239029

 dipolmoment           0.000000      0.000000      0.042571 electrons x Angstroem

 POSITION                                       TOTAL-FORCE (eV/Angst)
 -----------------------------------------------------------------------------------
     -6.12814     -0.00391      8.29717        -0.133153      0.000702      0.178213
     -6.17090     -2.71763      8.36683         0.082151      0.001577      0.090443
     -8.46004     -1.33994      8.38102        -0.057803      0.100119     -0.025621
     -1.48625     -0.01294      8.36683        -0.042441     -0.070356      0.090443
     -3.85778      1.30688      8.29717         0.065968      0.115665      0.178213
     -3.86459     -1.30290      8.47173        -0.012797      0.022165     -0.100264
     -5.33611     -1.26290     10.82316        -0.011978      0.109720      0.026360
     -7.81873     -0.02213     10.83234        -0.050549      0.026332     -0.001078
     -7.63668     -2.76603     10.82655         0.038127     -0.066037      0.047384
     -2.99671      2.76187     10.83234         0.002470      0.056943     -0.001078
     -3.16348     -0.00853     10.82316        -0.089032      0.065234      0.026360
     -5.31473      1.20881     10.73220         0.099733     -0.172742      0.220269
     -8.52321     -1.23051     12.88183         0.021722     -0.037623      0.106060
     -6.21480     -2.76778     12.88183        -0.000440      0.008246      0.035045
     -6.03769     -0.00000     12.88183         0.035836      0.082457     -0.119750
     -3.90639     -1.23051     12.88183         0.035522     -0.061526      0.046438
     -3.90639      1.23051     12.88183        -0.089328      0.010194     -0.119750
     -1.42087     -0.00000     12.88183        -0.006921      0.004504      0.035045
     -5.37234     -1.30860     15.35466        -0.038094     -0.017891     -0.034522
     -7.72261      0.00000     15.35466        -0.087431     -0.008777      0.148267
     -7.68075     -2.68969     15.35466         0.006901     -0.011953      0.083076
     -3.06393      2.68969     15.35466         0.051317      0.071329      0.148267
     -3.10579      0.00000     15.35466         0.034541      0.024045     -0.034522
     -5.37234      1.30860     15.35466        -0.022101      0.038279     -0.051862
     -6.17991     -2.63662     17.77430        -0.093510     -0.300836     -0.353347
     -8.51277     -1.24860     17.97163        -0.237398      0.411185     -0.726230
     -6.10874      0.04739     17.77675         0.329072     -0.078225     -0.364116
     -3.91191      1.31573     17.77675        -0.096791     -0.324097     -0.364116
     -3.86921     -1.29491     17.76890        -0.151420      0.262267     -0.257924
     -1.55190      0.03536     17.77430         0.307286     -0.069436     -0.353347
     -5.36585     -1.25555     20.27375         0.045406      0.040379      0.023084
     -7.72673      0.01827     20.36373         0.435171     -0.020261     -0.478160
     -7.67113     -2.70636     20.08276        -0.124485      0.215614      0.197981
     -3.07769      2.70239     20.36373        -0.200039     -0.386999     -0.478160
     -3.15497      0.02090     20.27375        -0.057673     -0.019133      0.023084
     -5.38967      1.33861     20.25446         0.175641     -0.304218      0.099842
     -4.60397     -0.02226      7.64405         0.013725     -0.023772     -0.456251
     -6.92524     -3.99829     11.84763         0.016677     -0.028885      0.628573
     -4.61682      0.00000     11.84763        -0.034026      0.058934     -0.754477
     -6.95247     -3.95112     20.95778        -0.023497      0.040698      1.006409
     -6.92524     -3.99829     16.56152         0.142624     -0.247031      1.359601
     -4.61682      0.00000     16.56152        -0.019220      0.033290     -0.711170
     -4.73902     -2.71987      9.61030         0.221058      0.007222     -0.014416
     -6.93877     -1.39709      9.56326        -0.200070     -0.130424     -0.046405
     -2.24594      1.31232      9.56326         0.212986      0.108054     -0.046405
     -2.20025     -1.25410      9.61030        -0.116784     -0.187831     -0.014416
     -4.61682     -2.66552     14.09935         0.019451      0.064513      0.022693
     -6.92524     -1.33276     14.09935         0.030283     -0.060357     -0.000290
     -2.30841      1.33276     14.09935         0.037130     -0.056404     -0.000290
     -2.30841     -1.33276     14.09935        -0.065595      0.015411      0.022693
     -4.59648     -2.59036     19.06800        -0.079166      0.118503      0.380707
     -6.77335     -1.24229     19.02692        -0.499368      0.007305      0.151352
     -2.46271      1.24646     19.02692         0.243358      0.436118      0.151352
     -2.38368     -1.31280     19.06800        -0.063044      0.127811      0.380707
 -----------------------------------------------------------------------------------
    total drift:                               -0.004586      0.006304     -0.010431
```

The slab's point 5:

```
       N       E                     dE             d eps       ncg     rms          rms(c)
DAV:   1    -0.100496385009E+04   -0.10050E+04   -0.17007E+03  4072   0.145E+02    0.146E+01
DAV:   2    -0.102061176001E+04   -0.15648E+02   -0.13783E+02  6152   0.572E+01    0.167E+01
DAV:   3    -0.102081718610E+04   -0.20543E+00   -0.44076E+00  6200   0.905E+00    0.667E+00
DAV:   4    -0.102075094775E+04    0.66238E-01   -0.43771E-01  6200   0.342E+00    0.529E+00
DAV:   5    -0.102068491180E+04    0.66036E-01   -0.82161E-01  5936   0.287E+00    0.452E+00
DAV:   6    -0.102068418041E+04    0.73139E-03   -0.10594E+00  5576   0.311E+00    0.303E+00
DAV:   7    -0.102067359421E+04    0.10586E-01   -0.32158E-01  6040   0.213E+00    0.354E+00
DAV:   8    -0.102067036568E+04    0.32285E-02   -0.36102E-02  6224   0.786E-01    0.320E+00
DAV:   9    -0.102066701731E+04    0.33484E-02   -0.28492E-02  6152   0.745E-01    0.269E+00
DAV:  10    -0.102066824614E+04   -0.12288E-02   -0.13032E-02  5632   0.701E-01    0.228E+00
DAV:  11    -0.102066819082E+04    0.55326E-04   -0.34071E-03  4768   0.206E-01    0.184E+00
DAV:  12    -0.102066821659E+04   -0.25775E-04   -0.18636E-03  5872   0.207E-01    0.129E+00
DAV:  13    -0.102066834502E+04   -0.12843E-03   -0.64707E-04  5664   0.134E-01    0.110E+00
DAV:  14    -0.102066881422E+04   -0.46919E-03   -0.35288E-04  5552   0.751E-02    0.894E-01
DAV:  15    -0.102066908762E+04   -0.27340E-03   -0.45638E-05  3024   0.502E-02    0.749E-01
DAV:  16    -0.102066982618E+04   -0.73856E-03   -0.21130E-04  4808   0.645E-02    0.471E-01
DAV:  17    -0.102067002787E+04   -0.20168E-03   -0.60895E-05  3432   0.321E-02    0.409E-01
DAV:  18    -0.102067012290E+04   -0.95031E-04   -0.81822E-06  2416   0.244E-02    0.371E-01
DAV:  19    -0.102067044412E+04   -0.32123E-03   -0.23431E-05  2928   0.280E-02    0.293E-01
DAV:  20    -0.102067113104E+04   -0.68691E-03   -0.13190E-04  4224   0.331E-02    0.121E-01
DAV:  21    -0.102067121914E+04   -0.88102E-04   -0.19981E-05  2760   0.281E-02    0.871E-02
DAV:  22    -0.102067134706E+04   -0.12792E-03   -0.11743E-05  2704   0.185E-02    0.545E-02
DAV:  23    -0.102067159220E+04   -0.24514E-03   -0.41924E-05  3064   0.270E-02    0.425E-02
DAV:  24    -0.102067159908E+04   -0.68798E-05   -0.88278E-06  2432   0.270E-02
   1 F= -.10206716E+04 E0= -.10206694E+04  d E =-.432766E-02

  FREE ENERGIE OF THE ION-ELECTRON SYSTEM (eV)
  ---------------------------------------------------
  free  energy   TOTEN  =     -1020.67159908 eV

  energy  without entropy=    -1020.66727142  energy(sigma->0) =    -1020.66943525

 dipolmoment           0.000000      0.000000      0.001668 electrons x Angstroem
```

The slab's point 6:

```
       N       E                     dE             d eps       ncg     rms          rms(c)
DAV:   1    -0.100503900175E+04   -0.10050E+04   -0.18279E+03  4000   0.154E+02    0.143E+01
DAV:   2    -0.102066105084E+04   -0.15622E+02   -0.13882E+02  6072   0.579E+01    0.107E+01
DAV:   3    -0.102085701527E+04   -0.19596E+00   -0.44510E+00  6040   0.894E+00    0.627E+00
DAV:   4    -0.102081636519E+04    0.40650E-01   -0.34447E-01  6336   0.244E+00    0.611E+00
DAV:   5    -0.102077214405E+04    0.44221E-01   -0.74942E-02  6136   0.108E+00    0.501E+00
DAV:   6    -0.102075694441E+04    0.15200E-01   -0.46550E-01  5368   0.255E+00    0.189E+00
DAV:   7    -0.102076896129E+04   -0.12017E-01   -0.85907E-02  6016   0.112E+00    0.137E+00
DAV:   8    -0.102076797403E+04    0.98726E-03   -0.76661E-03  6208   0.382E-01    0.124E+00
DAV:   9    -0.102076615425E+04    0.18198E-02   -0.37817E-03  6080   0.287E-01    0.935E-01
DAV:  10    -0.102076612458E+04    0.29674E-04   -0.39289E-03  5992   0.229E-01    0.551E-01
DAV:  11    -0.102076668163E+04   -0.55705E-03   -0.72212E-04  5792   0.120E-01    0.336E-01
DAV:  12    -0.102076682002E+04   -0.13840E-03   -0.35908E-04  5816   0.872E-02    0.260E-01
DAV:  13    -0.102076709497E+04   -0.27495E-03   -0.21366E-04  4192   0.427E-02    0.121E-01
DAV:  14    -0.102076726792E+04   -0.17295E-03   -0.12148E-04  3712   0.368E-02    0.331E-02
DAV:  15    -0.102076739942E+04   -0.13150E-03   -0.25025E-05  2792   0.278E-02    0.233E-02
DAV:  16    -0.102076745268E+04   -0.53254E-04   -0.18120E-04  4144   0.324E-02    0.410E-02
DAV:  17    -0.102076750439E+04   -0.51710E-04   -0.23181E-05  2808   0.236E-02    0.436E-02
DAV:  18    -0.102076753052E+04   -0.26138E-04   -0.86178E-06  2512   0.159E-02    0.209E-02
DAV:  19    -0.102076748119E+04    0.49335E-04   -0.47637E-05  3144   0.192E-02    0.279E-02
DAV:  20    -0.102076752147E+04   -0.40278E-04   -0.80422E-06  2424   0.214E-02    0.119E-02
DAV:  21    -0.102076749436E+04    0.27108E-04   -0.16451E-05  2656   0.133E-02    0.924E-03
DAV:  22    -0.102076750422E+04   -0.98648E-05   -0.64830E-06  2424   0.191E-02
   1 F= -.10207675E+04 E0= -.10207675E+04  d E =-.382250E-14

  FREE ENERGIE OF THE ION-ELECTRON SYSTEM (eV)
  ---------------------------------------------------
  free  energy   TOTEN  =     -1020.76750422 eV

  energy  without entropy=    -1020.76750422  energy(sigma->0) =    -1020.76750422

 dipolmoment           0.000000      0.000000      0.036792 electrons x Angstroem
```

The slab's point 7:

```
       N       E                     dE             d eps       ncg     rms          rms(c)
DAV:   1    -0.100146866490E+04   -0.10015E+04   -0.20046E+03  4080   0.161E+02    0.171E+01
DAV:   2    -0.102054118826E+04   -0.19073E+02   -0.16670E+02  6136   0.640E+01    0.195E+01
DAV:   3    -0.102078839518E+04   -0.24721E+00   -0.56601E+00  6136   0.103E+01    0.745E+00
DAV:   4    -0.102078197485E+04    0.64203E-02   -0.13277E+00  6176   0.459E+00    0.612E+00
DAV:   5    -0.102070788882E+04    0.74086E-01   -0.19499E+00  5912   0.422E+00    0.548E+00
DAV:   6    -0.102062044008E+04    0.87449E-01   -0.98228E-01  5512   0.334E+00    0.347E+00
DAV:   7    -0.102063272370E+04   -0.12284E-01   -0.22929E-01  5488   0.153E+00    0.364E+00
DAV:   8    -0.102063180465E+04    0.91906E-03   -0.36036E-02  6152   0.824E-01    0.351E+00
DAV:   9    -0.102063510803E+04   -0.33034E-02   -0.47646E-02  6024   0.723E-01    0.301E+00
DAV:  10    -0.102063318401E+04    0.19240E-02   -0.10911E-01  6048   0.822E-01    0.239E+00
DAV:  11    -0.102063073765E+04    0.24464E-02   -0.92714E-03  4912   0.371E-01    0.209E+00
DAV:  12    -0.102063293150E+04   -0.21939E-02   -0.66595E-03  5928   0.230E-01    0.164E+00
DAV:  13    -0.102063272712E+04    0.20438E-03   -0.10535E-02  5144   0.366E-01    0.137E+00
DAV:  14    -0.102063257360E+04    0.15352E-03   -0.69614E-04  4640   0.986E-02    0.110E+00
DAV:  15    -0.102063301993E+04   -0.44633E-03   -0.20164E-04  4640   0.573E-02    0.866E-01
DAV:  16    -0.102063347206E+04   -0.45213E-03   -0.88140E-05  3608   0.502E-02    0.681E-01
DAV:  17    -0.102063406210E+04   -0.59004E-03   -0.11059E-04  4488   0.410E-02    0.526E-01
DAV:  18    -0.102063415632E+04   -0.94221E-04   -0.11824E-05  2512   0.268E-02    0.482E-01
DAV:  19    -0.102063477807E+04   -0.62175E-03   -0.60715E-05  3240   0.282E-02    0.329E-01
DAV:  20    -0.102063556155E+04   -0.78348E-03   -0.19097E-04  4568   0.435E-02    0.108E-01
DAV:  21    -0.102063553363E+04    0.27921E-04   -0.15729E-05  2648   0.251E-02    0.103E-01
DAV:  22    -0.102063557491E+04   -0.41281E-04   -0.66215E-06  2416   0.212E-02    0.106E-01
DAV:  23    -0.102063578908E+04   -0.21417E-03   -0.24035E-05  2888   0.273E-02    0.502E-02
DAV:  24    -0.102063590255E+04   -0.11347E-03   -0.12883E-05  2640   0.210E-02    0.360E-02
DAV:  25    -0.102063599327E+04   -0.90726E-04   -0.20230E-05  2968   0.246E-02    0.601E-02
DAV:  26    -0.102063602965E+04   -0.36373E-04   -0.95819E-06  2584   0.235E-02    0.638E-02
DAV:  27    -0.102063607919E+04   -0.49546E-04   -0.95357E-06  2592   0.203E-02    0.718E-02
DAV:  28    -0.102063609539E+04   -0.16203E-04   -0.12451E-05  2608   0.216E-02    0.672E-02
DAV:  29    -0.102063609709E+04   -0.16941E-05   -0.47589E-06  2328   0.173E-02
   1 F= -.10206361E+04 E0= -.10206334E+04  d E =-.541449E-02

  FREE ENERGIE OF THE ION-ELECTRON SYSTEM (eV)
  ---------------------------------------------------
  free  energy   TOTEN  =     -1020.63609709 eV

  energy  without entropy=    -1020.63068260  energy(sigma->0) =    -1020.63338984

 dipolmoment          -0.000000      0.000000     -0.001017 electrons x Angstroem
```

The slab's point 8:

```
       N       E                     dE             d eps       ncg     rms          rms(c)
DAV:   1    -0.100457937302E+04   -0.10046E+04   -0.19215E+03  4072   0.159E+02    0.147E+01
DAV:   2    -0.102068632389E+04   -0.16107E+02   -0.14240E+02  6104   0.585E+01    0.880E+00
DAV:   3    -0.102085308941E+04   -0.16677E+00   -0.45050E+00  6120   0.901E+00    0.596E+00
DAV:   4    -0.102082075547E+04    0.32334E-01   -0.33417E-01  6304   0.233E+00    0.597E+00
DAV:   5    -0.102080911644E+04    0.11639E-01   -0.38025E-02  6264   0.704E-01    0.552E+00
DAV:   6    -0.102075922452E+04    0.49892E-01   -0.41841E-01  5128   0.247E+00    0.161E+00
DAV:   7    -0.102078499454E+04   -0.25770E-01   -0.15341E-01  6112   0.114E+00    0.105E+00
DAV:   8    -0.102078381938E+04    0.11752E-02   -0.97229E-03  5960   0.446E-01    0.860E-01
DAV:   9    -0.102078126666E+04    0.25527E-02   -0.60328E-03  6048   0.389E-01    0.562E-01
DAV:  10    -0.102078160686E+04   -0.34019E-03   -0.42337E-03  5816   0.245E-01    0.349E-01
DAV:  11    -0.102078187422E+04   -0.26736E-03   -0.63404E-04  6064   0.156E-01    0.233E-01
DAV:  12    -0.102078221239E+04   -0.33817E-03   -0.43008E-04  4904   0.670E-02    0.161E-01
DAV:  13    -0.102078237496E+04   -0.16257E-03   -0.13533E-04  4280   0.506E-02    0.962E-02
DAV:  14    -0.102078260825E+04   -0.23329E-03   -0.16996E-04  4176   0.407E-02    0.455E-02
DAV:  15    -0.102078276757E+04   -0.15932E-03   -0.72798E-05  3304   0.307E-02    0.322E-02
DAV:  16    -0.102078282366E+04   -0.56087E-04   -0.12553E-05  2544   0.260E-02    0.212E-02
DAV:  17    -0.102078282970E+04   -0.60390E-05   -0.19712E-04  3976   0.300E-02    0.177E-02
DAV:  18    -0.102078289316E+04   -0.63457E-04   -0.23680E-05  2832   0.227E-02    0.146E-02
DAV:  19    -0.102078285374E+04    0.39417E-04   -0.16337E-05  2696   0.155E-02    0.132E-02
DAV:  20    -0.102078283699E+04    0.16746E-04   -0.19037E-05  2792   0.186E-02    0.128E-02
DAV:  21    -0.102078286488E+04   -0.27881E-04   -0.44897E-06  2312   0.163E-02    0.676E-03
DAV:  22    -0.102078282805E+04    0.36827E-04   -0.14363E-05  2760   0.142E-02    0.548E-03
DAV:  23    -0.102078287687E+04   -0.48817E-04   -0.50983E-06  2256   0.185E-02    0.224E-03
DAV:  24    -0.102078293729E+04   -0.60423E-04   -0.43575E-06  2336   0.102E-02    0.323E-03
DAV:  25    -0.102078296360E+04   -0.26313E-04   -0.27607E-06  2232   0.135E-02    0.509E-03
DAV:  26    -0.102078297488E+04   -0.11282E-04   -0.20450E-06  2168   0.858E-03
   1 F= -.10207830E+04 E0= -.10207830E+04  d E =-.432603E-10

  FREE ENERGIE OF THE ION-ELECTRON SYSTEM (eV)
  ---------------------------------------------------
  free  energy   TOTEN  =     -1020.78297488 eV

  energy  without entropy=    -1020.78297488  energy(sigma->0) =    -1020.78297488

 dipolmoment           0.000000      0.000000      0.052495 electrons x Angstroem
```

The whole job in r²SCAN+rVV10, with the crystal's run, took 136 minutes on a machine with 16 CPU cores. For each point the relaxation's driver returned the following. Its force is the largest on a free atom, after the crystal's are taken off.

| Point | Energy (eV) | Work added back (eV) | Largest force (eV/Å) | Surface energy (J/m²) | Expected further fall (J/m²) | Electronic cycles |
| --- | --- | --- | --- | --- | --- | --- |
| 1 | −1020.4995 | −0.0078 | 1.326 | 2.8185 | 0.1224 | 15 |
| 2 | −1020.8216 | 0.0024 | 0.981 | 2.7508 | 0.1079 | 21 |
| 3 | −1020.6867 | −0.0069 | 1.462 | 2.7780 | 0.0720 | 27 |
| 4 | −1020.8324 | 0.0027 | 1.019 | 2.7485 | 0.1023 | 20 |
| 5 | −1020.6694 | −0.0044 | 1.357 | 2.7823 | 0.0951 | 24 |
| 6 | −1020.7675 | 0.0019 | 1.143 | 2.7624 | 0.1303 | 22 |
| 7 | −1020.6334 | −0.0043 | 1.322 | 2.7902 | 0.0964 | 29 |
| 8 | −1020.7830 | 0.0018 | 1.139 | 2.7590 | 0.1199 | 26 |

At the lowest point, γ = (E_slab + W − N e_crystal)/2A = (−1020.8324 + (0.0027) − 54 × (−19.13882))/(2 × 36.92) = 0.17155 eV/Å², or 2.749 J/m². The later steps didn't lower it. PET-MAD gave 2.347. The largest force on a held atom is 1.39 eV/Å. The relaxation was stopped before it finished, and a further step is expected to gain 0.102 J/m², so this is an upper bound.

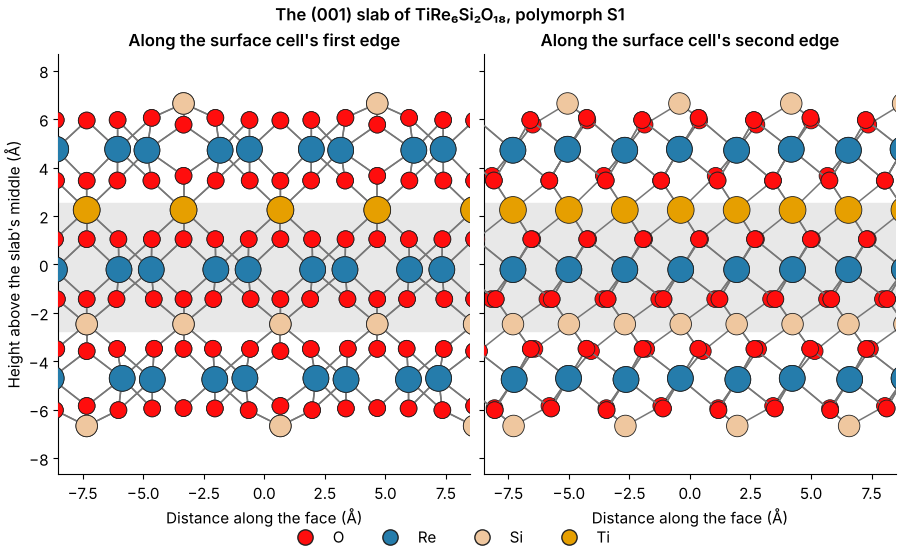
The (001) slab at its lowest point in DFT, seen edge on from two directions, with vacuum above and below. The grey band spans the atoms that were held where the crystal has them.

To test the thickness, the same cut is relaxed in PET-MAD with more repeats and a deeper skin of free atoms, in the cut's own symmetry. It returned:

| Atoms | Thickness (Å) | Energy (eV) | Crystal's energy per atom (eV) | γ (J/m²) |
| --- | --- | --- | --- | --- |
| 54 | 13.93 | −495.5619 | −9.377384 | 2.3471 |
| 108 | 27.85 | −1001.9901 | −9.377384 | 2.3364 |
| 162 | 41.78 | −1508.3700 | −9.377384 | 2.3361 |

To test the mesh, the first point is run again on 7×4×1, with the crystal on 7×4×3. The crystal's energy and then the slab's:

```
  FREE ENERGIE OF THE ION-ELECTRON SYSTEM (eV)
  ---------------------------------------------------
  free  energy   TOTEN  =     -1033.50211195 eV

  energy  without entropy=    -1033.50211195  energy(sigma->0) =    -1033.50211195

  FREE ENERGIE OF THE ION-ELECTRON SYSTEM (eV)
  ---------------------------------------------------
  free  energy   TOTEN  =     -1020.50490573 eV

  energy  without entropy=    -1020.50170910  energy(sigma->0) =    -1020.50330742
```

With −0.0086 eV of work added back, they give 2.8187 J/m² against 2.8185, a change of +0.0002.

Once relaxed it has Si and O outermost on top and Si below. The atom that moved most is Si 40, by 0.32 Å. The atoms are numbered in the order of VASP's output. In the table x and y lie in the face and z is the height above the slab's middle, all in Å. The move is from the atom's place in the crystal, and a positive outward move is away from the middle. Neighbours are counted out to the bonds' cutoffs.

| Atom | x | y | z | Move | Outward | Neighbours in the crystal, as cut and relaxed |
| --- | --- | --- | --- | --- | --- | --- |
| O 1 | −6.128 | −0.004 | −6.016 | 0.109 | +0.078 | 3, 3, 3 |
| O 2 | −6.171 | −2.718 | −5.946 | 0.054 | +0.008 | 3, 2, 2 |
| O 3 | −1.535 | 2.658 | −5.932 | 0.113 | −0.006 | 3, 2, 2 |
| O 4 | −1.486 | −0.013 | −5.946 | 0.054 | +0.008 | 3, 2, 2 |
| O 5 | −3.858 | 1.307 | −6.016 | 0.109 | +0.078 | 3, 3, 3 |
| O 6 | −3.865 | −1.303 | −5.841 | 0.119 | −0.096 | 3, 3, 3 |
| O 7 | −5.336 | −1.263 | −3.490 | 0.020 | −0.001 | 3, 3, 3 |
| O 8 | −7.819 | −0.022 | −3.480 | 0.031 | −0.010 | 3, 3, 3 |
| O 9 | −0.711 | 1.232 | −3.486 | 0.013 | −0.004 | 3, 3, 3 |
| O 10 | −2.997 | 2.762 | −3.480 | 0.031 | −0.010 | 3, 3, 3 |
| O 11 | −3.163 | −0.009 | −3.490 | 0.020 | −0.001 | 3, 3, 3 |
| O 12 | −5.315 | 1.209 | −3.581 | 0.098 | +0.090 | 3, 3, 3 |
| O 13 | −1.598 | 2.768 | −1.431 | held |  | 3, 3, 3 |
| O 14 | −6.215 | −2.768 | −1.431 | held |  | 3, 3, 3 |
| O 15 | −6.038 | 0.000 | −1.431 | held |  | 3, 3, 3 |
| O 16 | −3.906 | −1.231 | −1.431 | held |  | 3, 3, 3 |
| O 17 | −3.906 | 1.231 | −1.431 | held |  | 3, 3, 3 |
| O 18 | −1.421 | 0.000 | −1.431 | held |  | 3, 3, 3 |
| O 19 | −5.372 | −1.309 | 1.042 | held |  | 3, 3, 3 |
| O 20 | −7.723 | 0.000 | 1.042 | held |  | 3, 3, 3 |
| O 21 | −0.756 | 1.309 | 1.042 | held |  | 3, 3, 3 |
| O 22 | −3.064 | 2.690 | 1.042 | held |  | 3, 3, 3 |
| O 23 | −3.106 | 0.000 | 1.042 | held |  | 3, 3, 3 |
| O 24 | −5.372 | 1.309 | 1.042 | held |  | 3, 3, 3 |
| O 25 | −6.180 | −2.637 | 3.462 | 0.054 | +0.006 | 3, 3, 3 |
| O 26 | −1.588 | 2.750 | 3.659 | 0.215 | +0.203 | 3, 3, 3 |
| O 27 | −6.109 | 0.047 | 3.464 | 0.052 | +0.008 | 3, 3, 3 |
| O 28 | −3.912 | 1.316 | 3.464 | 0.052 | +0.008 | 3, 3, 3 |
| O 29 | −3.869 | −1.295 | 3.456 | 0.016 | +0.001 | 3, 3, 3 |
| O 30 | −1.552 | 0.035 | 3.462 | 0.054 | +0.006 | 3, 3, 3 |
| O 31 | −5.366 | −1.256 | 5.961 | 0.056 | +0.033 | 3, 2, 2 |
| O 32 | −7.727 | 0.018 | 6.051 | 0.151 | +0.123 | 3, 3, 3 |
| O 33 | −0.746 | 1.292 | 5.770 | 0.174 | −0.158 | 3, 3, 3 |
| O 34 | −3.078 | 2.702 | 6.051 | 0.151 | +0.123 | 3, 3, 3 |
| O 35 | −3.155 | 0.021 | 5.961 | 0.056 | +0.033 | 3, 2, 2 |
| O 36 | −5.390 | 1.339 | 5.942 | 0.126 | +0.013 | 3, 2, 2 |
| Si 37 | −4.604 | −0.022 | −6.669 | 0.295 | −0.294 | 6, 3, 3 |
| Si 38 | 0.000 | 0.000 | −2.465 | held |  | 6, 6, 6 |
| Si 39 | −4.617 | 0.000 | −2.465 | held |  | 6, 6, 6 |
| Si 40 | −0.027 | 0.047 | 6.645 | 0.322 | −0.318 | 6, 3, 3 |
| Ti 41 | 0.000 | 0.000 | 2.249 | held |  | 6, 6, 6 |
| Ti 42 | −4.617 | 0.000 | 2.249 | held |  | 6, 6, 6 |
| Re 43 | −4.739 | −2.720 | −4.702 | 0.134 | −0.011 | 6, 6, 6 |
| Re 44 | −6.939 | −1.397 | −4.749 | 0.075 | +0.036 | 6, 6, 6 |
| Re 45 | −2.246 | 1.312 | −4.749 | 0.075 | +0.036 | 6, 6, 6 |
| Re 46 | −2.200 | −1.254 | −4.702 | 0.134 | −0.011 | 6, 6, 6 |
| Re 47 | −4.617 | −2.666 | −0.213 | held |  | 6, 6, 6 |
| Re 48 | −6.925 | −1.333 | −0.213 | held |  | 6, 6, 6 |
| Re 49 | −2.308 | 1.333 | −0.213 | held |  | 6, 6, 6 |
| Re 50 | −2.308 | −1.333 | −0.213 | held |  | 6, 6, 6 |
| Re 51 | −4.596 | −2.590 | 4.755 | 0.090 | +0.044 | 6, 6, 6 |
| Re 52 | −6.773 | −1.242 | 4.714 | 0.177 | +0.003 | 6, 6, 6 |
| Re 53 | −2.463 | 1.246 | 4.714 | 0.177 | +0.003 | 6, 6, 6 |
| Re 54 | −2.384 | −1.313 | 4.755 | 0.090 | +0.044 | 6, 6, 6 |

These are the cut slab's bonds that have an atom within 2 Å of the outermost ones, with the same pairs of atoms after relaxing.

| Bond | Count | Mean and range as cut (Å) | Relaxed (Å) |
| --- | --- | --- | --- |
| Re–O | 48 | 2.007 (2.00 to 2.01) | 1.995 (1.88 to 2.07) |
| Si–O | 6 | 1.760 (1.76) | 1.664 (1.65 to 1.69) |

No surface stress is taken from this slab, since a held atom is under more than 0.5 eV/Å or has lost a neighbour.

### What the slabs give

| Face | DFT (J/m²) | PET-MAD (J/m²) | Ratio | 2γ in DFT (meV/Å²) |
| --- | --- | --- | --- | --- |
| (103) | 2.117 | 1.935 | 1.09 | 264.3 |
| (102) | 2.245 | 1.988 | 1.13 | 280.2 |
| (001) | 2.749 | 2.347 | 1.17 | 343.1 |

The errors of (103) in J/m² are 0.001 for further relaxation, 0.022 for the thickness and 0.000 for the mesh, which combine as √(0.001² + 0.022² + 0.000²) = 0.022. The errors of (102) in J/m² are 0.003 for further relaxation, 0.021 for the thickness and 0.000 for the mesh, which combine as √(0.003² + 0.021² + 0.000²) = 0.021. The errors of (001) in J/m² are 0.102 for further relaxation, 0.011 for the thickness and 0.000 for the mesh, which combine as √(0.102² + 0.011² + 0.000²) = 0.103. The mesh's was found on (001), and is taken for every face. The error bars cover further relaxation, the thickness and the mesh. They don't cover the functional's own error.

The least work that parts the crystal along (103) is that of making two faces, 2γ = 4.235 J/m². A real crack takes more.

### Result

Of the 3 faces calculated in r²SCAN+rVV10, the lowest is (103) at 2.12 ± 0.02 J/m², with O outermost. Its cut breaks 6 Re–O bonds, 4 Si–O bonds and 2 Ti–O bonds in each surface cell. Making two such faces takes 2γ = 4.23 J/m², or 264 meV/Å². Next come (102) at 2.24 ± 0.02 and (001) at 2.75 ± 0.10 J/m². PET-MAD gives 1.93, 1.99 and 2.35 for these. The error bars cover further relaxation, the thickness and the mesh. They don't cover the functional's own error. In PET-MAD the 13 faces run from 1.93 to 2.64 J/m².

By PET-MAD's energies the equilibrium crystal has the most area on (103) (46% of its area), (102) (40%) and (110) (7%), with a mean of 2.00 J/m².

### Limits

The faces are clean, in vacuum and at 0 K, and have the crystal's own composition. A rearrangement that one shake missed, a reconstruction in a larger cell, another termination or adsorbed molecules could lower them. The relaxation of (103) ended with forces of up to 0.19 eV/Å. Its next step was expected to gain 0.001 J/m², and later ones could gain more. The relaxation of (102) ended with forces of up to 0.52 eV/Å. Its next step was expected to gain 0.003 J/m², and later ones could gain more. The relaxation of (001) ended with forces of up to 1.02 eV/Å. Its next step was expected to gain 0.102 J/m², and later ones could gain more. The two sides of (001) differ, so its energy is their mean. In PET-MAD an atom moves over 2 Å on (101), which may be a reaction. DFT didn't check that, and the ranking depends on it. Spin–orbit coupling is left out, though it is strong in Re.

Further known sources of error: the slab's atoms that were held still; an incomplete relaxation.

## Adsorption of small molecules on TiRe₆Si₂O₁₈, polymorph S1

### Set-up

The slabs are cut from polymorph S1, as DFT relaxed it. Its indices are those of the surface energies.

The adsorption energy is E = E_both − E_slab − E_molecule, which is negative where the molecule binds. It bears on how the crystal takes to air, and on its use as a sensor or a catalyst.

The face is (001), on its best cut. It is the upper side of the (001) slab, whose other side differs and isn't searched. It is in a slab of 108 atoms whose surface cell is 9.23 by 8.00 Å at 90.0°, with one molecule in it. The sites are searched in PET-MAD, an open machine-learned potential trained on r²SCAN, with the D3 dispersion correction added. D3 alone treats Re as Au. In each try the molecule is turned at random, lowered at a random place until it touches, and relaxed together with 34 of the slab's atoms. Those over 4 Å under the top are held. Water is also started split, as OH and H. A molecule counts as split if its own bonds have changed. After each try the molecule is taken away and the face relaxed again. If that lies over 0.05 eV under the clean face, the molecule has also set off a change of the face, and E_slab is the changed face's energy. A try doesn't count if it gains over 6 eV, if it only swaps an H with the slab, or if the molecule or a piece of it ends over 4.5 Å from the slab.

### The search

PET-MAD returned −990.8858 eV for the clean slab, and the following for the molecules alone.

| Molecule | Energy (eV) | Bonds (Å) |
| --- | --- | --- |
| H₂O | −15.3019 | O–H 0.96, O–H 0.96 |
| CO₂ | −24.7570 | C–O 1.16, C–O 1.16 |
| CO | −16.0395 | O–C 1.13 |
| NH₃ | −20.7768 | N–H 1.01, N–H 1.01, N–H 1.01 |

#### H₂O

The contacts are the shortest distance from each of the molecule's elements to the slab, and name the molecule's atom first. The height is its mean above the face's outermost atom.

| Started | Ended | Energy (eV) | E_slab (eV) | Adsorption energy (eV) | Its bonds (Å) | Closest contacts (Å) | Height (Å) | Face's largest move (Å) | Counts |
| --- | --- | --- | --- | --- | --- | --- | --- | --- | --- |
| split | split | −1010.4889 | −990.8858 | −4.301 | O–H 0.96 | H–O 0.99, O–Si 1.60 | 0.84 | 0.17 | yes |
| split | split | −1010.4821 | −990.8858 | −4.294 | O–H 0.96 | H–O 0.99, O–Si 1.60 | 0.83 | 0.17 | yes |
| split | split | −1010.4709 | −990.8858 | −4.283 | O–H 0.96 | H–O 0.99, O–Si 1.60 | 0.82 | 0.17 | yes |
| split | split | −1010.4600 | −990.8858 | −4.272 | O–H 0.96 | H–O 0.99, O–Si 1.60 | 0.82 | 0.16 | yes |
| split | split | −1010.4578 | −990.8858 | −4.270 | O–H 0.96 | H–O 0.99, O–Si 1.60 | 0.83 | 0.17 | yes |
| split | split | −1010.1752 | −990.8858 | −3.987 | O–H 0.96 | H–O 0.97, O–Si 1.60 | 1.09 | 0.17 | yes |
| split | split | −1010.1751 | −990.8858 | −3.987 | O–H 0.96 | H–O 0.97, O–Si 1.60 | 1.09 | 0.17 | yes |
| split | split | −1009.4828 | −990.8858 | −3.295 | O–H 0.96 | H–O 0.97, O–Si 1.60 | 0.93 | 0.28 | yes |
| split | split | −1009.4781 | −990.8858 | −3.290 | O–H 0.96 | H–O 0.97, O–Si 1.60 | 0.98 | 0.28 | yes |
| split | split | −1008.9933 | −990.8858 | −2.806 | O–H 0.96 | H–O 0.98, O–Si 1.60 | 1.17 | 0.33 | yes |
| split | split | −1008.9694 | −990.8858 | −2.782 | O–H 0.96 | H–O 0.98, O–Si 1.60 | 1.17 | 0.33 | yes |
| whole | whole | −1008.1870 | −990.8858 | −1.999 | O–H 0.98, O–H 0.98 | O–Si 1.81, H–Si 2.31 | 1.52 | 0.33 | yes |
| whole | whole | −1008.1864 | −990.8858 | −1.999 | O–H 0.98, O–H 0.98 | O–Si 1.81, H–Si 2.30 | 1.53 | 0.33 | yes |
| split | split | −1008.1629 | −990.8858 | −1.975 | O–H 0.97 | H–Si 1.45, O–Si 1.60 | 0.99 | 0.57 | yes |
| whole | whole | −1008.1481 | −990.8858 | −1.960 | O–H 0.97, O–H 0.98 | O–Si 1.80, H–Si 2.34 | 1.63 | 0.34 | yes |
| whole | whole | −1008.1452 | −990.8858 | −1.957 | O–H 0.97, O–H 0.98 | O–Si 1.80, H–Si 2.35 | 1.63 | 0.34 | yes |
| whole | whole | −1008.1181 | −990.8858 | −1.930 | O–H 0.97, O–H 0.98 | O–Si 1.80, H–Si 2.35 | 1.64 | 0.34 | yes |
| whole | whole | −1008.0616 | −990.8858 | −1.874 | O–H 0.98, O–H 0.99 | O–Si 1.81, H–Si 2.29 | 1.35 | 0.39 | yes |
| whole | whole | −1006.7796 | −990.8858 | −0.592 | O–H 0.97, O–H 0.98 | H–O 2.60, O–Si 2.66 | 1.63 | 0.12 | yes, though still falling |
| whole | whole | −1006.7263 | −990.8858 | −0.539 | O–H 0.96, O–H 0.97 | H–O 1.95, O–Si 2.51 | 1.28 | 0.24 | yes, though still falling |
| whole | whole | −1006.7208 | −990.8858 | −0.533 | O–H 0.97, O–H 0.97 | H–O 2.20, O–Si 2.57 | 1.52 | 0.11 | yes, though still falling |
| whole | whole | −1006.7124 | −990.8858 | −0.525 | O–H 0.97, O–H 0.98 | O–Si 2.35, H–O 2.45 | 1.64 | 0.18 | yes, though still falling |
| whole | whole | −1006.6838 | −990.8858 | −0.496 | O–H 0.96, O–H 0.98 | H–Si 2.54, O–Si 3.00 | 2.22 | 0.10 | yes, though still falling |
| whole | whole | −1006.5606 | −990.8858 | −0.373 | O–H 0.96, O–H 0.98 | H–Si 2.37, O–Si 3.33 | 2.73 | 0.04 | yes |
| whole | whole | −1006.5129 | −990.8858 | −0.325 | O–H 0.96, O–H 0.96 | H–O 2.57, O–O 2.98 | 1.49 | 0.25 | yes |
| whole | whole | −1006.4879 | −990.8858 | −0.300 | O–H 0.96, O–H 0.96 | H–O 2.25, O–O 3.06 | 1.25 | 0.28 | yes |
| split | split | −1004.4139 | −990.8858 | 1.774 | O–H 0.97 | H–O 0.99, O–O 1.45 | 0.07 | 0.14 | yes |
| split | split | −1002.3348 | −990.8858 | 3.853 | O–H 0.98 | H–O 0.97, O–O 1.49 | 0.21 | 0.41 | yes |

#### CO₂

| Started | Ended | Energy (eV) | E_slab (eV) | Adsorption energy (eV) | Its bonds (Å) | Closest contacts (Å) | Height (Å) | Face's largest move (Å) | Counts |
| --- | --- | --- | --- | --- | --- | --- | --- | --- | --- |
| whole | whole | −1016.6879 | −990.8858 | −1.045 | C–O 1.14, C–O 1.19 | O–Si 1.93, C–Si 2.77 | 1.99 | 0.37 | yes |
| whole | whole | −1016.6606 | −990.8858 | −1.018 | C–O 1.14, C–O 1.19 | O–Si 1.94, C–Si 2.81 | 2.07 | 0.38 | yes |
| whole | whole | −1016.6572 | −990.8858 | −1.014 | C–O 1.14, C–O 1.18 | O–Si 1.94, C–Si 2.80 | 2.06 | 0.38 | yes |
| whole | whole | −1016.6248 | −990.8858 | −0.982 | C–O 1.14, C–O 1.19 | O–Si 1.95, C–Si 2.81 | 1.98 | 0.37 | yes |
| whole | whole | −1016.1856 | −990.8858 | −0.543 | C–O 1.16, C–O 1.16 | O–Si 3.04, C–O 3.48 | 2.39 | 0.10 | yes |
| whole | whole | −1016.1785 | −990.8858 | −0.536 | C–O 1.16, C–O 1.17 | O–Si 2.97, C–O 3.19 | 2.04 | 0.11 | yes |
| whole | whole | −1016.1653 | −990.8858 | −0.522 | C–O 1.16, C–O 1.17 | C–O 2.89, O–Si 2.90 | 1.94 | 0.11 | yes |
| whole | whole | −1016.1499 | −990.8858 | −0.507 | C–O 1.16, C–O 1.16 | C–O 2.87, O–O 3.08 | 1.94 | 0.07 | yes |
| whole | whole | −1016.1346 | −990.8858 | −0.492 | C–O 1.16, C–O 1.16 | O–Si 3.13, C–Si 3.40 | 2.75 | 0.11 | yes |
| whole | whole | −1016.1263 | −990.8858 | −0.483 | C–O 1.16, C–O 1.17 | O–Si 3.13, C–Si 3.49 | 2.75 | 0.11 | yes |
| whole | whole | −1016.0908 | −990.8858 | −0.448 | C–O 1.16, C–O 1.16 | C–Si 3.31, O–Si 3.36 | 2.38 | 0.04 | yes |
| whole | whole | −1016.0891 | −990.8858 | −0.446 | C–O 1.16, C–O 1.16 | C–O 2.89, O–O 2.91 | 1.70 | 0.28 | yes |
| whole | whole | −1016.0834 | −990.8858 | −0.441 | C–O 1.16, C–O 1.17 | C–O 3.07, O–O 3.09 | 1.76 | 0.23 | yes |
| whole | whole | −1015.9436 | −990.8858 | −0.301 | C–O 1.16, C–O 1.16 | O–O 3.13, C–O 3.39 | 2.00 | 0.26 | yes |

#### CO

| Started | Ended | Energy (eV) | E_slab (eV) | Adsorption energy (eV) | Its bonds (Å) | Closest contacts (Å) | Height (Å) | Face's largest move (Å) | Counts |
| --- | --- | --- | --- | --- | --- | --- | --- | --- | --- |
| whole | whole | −1008.3273 | −990.8858 | −1.402 | O–C 1.13 | C–Si 1.89, O–Si 3.00 | 2.01 | 0.31 | yes |
| whole | whole | −1008.3269 | −990.8858 | −1.402 | O–C 1.13 | C–Si 1.89, O–Si 3.00 | 2.00 | 0.31 | yes |
| whole | whole | −1008.3265 | −990.8858 | −1.401 | O–C 1.13 | C–Si 1.89, O–Si 3.00 | 2.00 | 0.31 | yes |
| whole | whole | −1008.3264 | −990.8858 | −1.401 | O–C 1.13 | C–Si 1.89, O–Si 3.00 | 2.00 | 0.31 | yes |
| whole | whole | −1008.3264 | −990.8858 | −1.401 | O–C 1.13 | C–Si 1.89, O–Si 3.00 | 2.01 | 0.31 | yes |
| whole | whole | −1008.3132 | −990.8858 | −1.388 | O–C 1.13 | C–Si 1.88, O–Si 3.00 | 2.03 | 0.31 | yes |
| whole | whole | −1008.3123 | −990.8858 | −1.387 | O–C 1.13 | C–Si 1.88, O–Si 3.00 | 2.02 | 0.30 | yes |
| whole | whole | −1008.3122 | −990.8858 | −1.387 | O–C 1.13 | C–Si 1.88, O–Si 3.00 | 2.03 | 0.31 | yes |
| whole | whole | −1008.3093 | −990.8858 | −1.384 | O–C 1.13 | C–Si 1.87, O–Si 3.00 | 2.05 | 0.30 | yes |
| whole | whole | −1008.2954 | −990.8858 | −1.370 | O–C 1.13 | C–Si 1.87, O–Si 3.00 | 2.10 | 0.30 | yes |
| whole | whole | −1007.3517 | −990.8858 | −0.426 | O–C 1.14 | C–Si 2.71, O–O 3.16 | 2.07 | 0.15 | yes, though still falling |
| whole | whole | −1007.3128 | −990.8858 | −0.387 | O–C 1.14 | C–Si 2.55, O–Si 3.08 | 2.15 | 0.13 | yes, though still falling |
| whole | whole | −1007.2151 | −990.8858 | −0.290 | O–C 1.13 | C–Si 3.01, O–O 3.14 | 1.95 | 0.25 | yes, though still falling |
| whole | whole | −1007.1414 | −990.8858 | −0.216 | O–C 1.13 | C–O 2.97, O–O 3.12 | 2.02 | 0.02 | yes |

#### NH₃

| Started | Ended | Energy (eV) | E_slab (eV) | Adsorption energy (eV) | Its bonds (Å) | Closest contacts (Å) | Height (Å) | Face's largest move (Å) | Counts |
| --- | --- | --- | --- | --- | --- | --- | --- | --- | --- |
| whole | whole | −1014.4357 | −990.8858 | −2.773 | N–H 1.02, N–H 1.02, N–H 1.02 | N–Si 1.82, H–Si 2.36 | 1.73 | 0.32 | yes |
| whole | whole | −1014.4351 | −990.8858 | −2.772 | N–H 1.02, N–H 1.02, N–H 1.02 | N–Si 1.82, H–Si 2.37 | 1.73 | 0.32 | yes |
| whole | whole | −1014.4330 | −990.8858 | −2.770 | N–H 1.02, N–H 1.02, N–H 1.02 | N–Si 1.83, H–Si 2.37 | 1.74 | 0.31 | yes |
| whole | whole | −1014.4325 | −990.8858 | −2.770 | N–H 1.02, N–H 1.02, N–H 1.02 | N–Si 1.83, H–Si 2.37 | 1.74 | 0.31 | yes |
| whole | whole | −1014.4308 | −990.8858 | −2.768 | N–H 1.02, N–H 1.02, N–H 1.02 | N–Si 1.82, H–Si 2.38 | 1.74 | 0.32 | yes |
| whole | whole | −1014.4301 | −990.8858 | −2.768 | N–H 1.02, N–H 1.02, N–H 1.02 | N–Si 1.83, H–Si 2.37 | 1.74 | 0.31 | yes |
| whole | whole | −1014.4287 | −990.8858 | −2.766 | N–H 1.02, N–H 1.02, N–H 1.02 | N–Si 1.83, H–Si 2.37 | 1.74 | 0.32 | yes |
| whole | whole | −1014.4284 | −990.8858 | −2.766 | N–H 1.02, N–H 1.02, N–H 1.02 | N–Si 1.83, H–Si 2.37 | 1.75 | 0.31 | yes |
| whole | whole | −1014.4270 | −990.8858 | −2.764 | N–H 1.02, N–H 1.02, N–H 1.03 | N–Si 1.83, H–Si 2.38 | 1.74 | 0.32 | yes |
| whole | whole | −1014.4264 | −990.8858 | −2.764 | N–H 1.02, N–H 1.02, N–H 1.02 | N–Si 1.83, H–Si 2.37 | 1.75 | 0.31 | yes |
| whole | whole | −1011.9784 | −990.8858 | −0.316 | N–H 1.01, N–H 1.01, N–H 1.03 | H–Si 2.32, N–Si 3.27 | 2.48 | 0.04 | yes |
| whole | whole | −1011.8650 | −990.8858 | −0.202 | N–H 1.01, N–H 1.01, N–H 1.01 | H–O 2.40, N–O 3.04 | 1.52 | 0.28 | yes |
| whole | whole | −1011.8618 | −990.8858 | −0.199 | N–H 1.01, N–H 1.01, N–H 1.02 | H–O 2.62, N–O 3.37 | 2.20 | 0.06 | yes |
| whole | whole | −1011.8606 | −990.8858 | −0.198 | N–H 1.01, N–H 1.01, N–H 1.01 | H–O 2.42, N–O 3.24 | 1.70 | 0.27 | yes |

For the most strongly bound try, H₂O, split, E = −1010.4889 − (−990.8858) − (−15.3019) = −4.301 eV. The whole search took 13 minutes on a machine with 60 CPU cores.

### The check in DFT

These lowest tries are run as they are in r²SCAN+rVV10, with a dipole correction, a 600 eV cutoff and a 2×3×1 mesh. Forces remain, since DFT relaxes nothing here and the held atoms never moved. For the clean slab VASP printed:

```
       N       E                     dE             d eps       ncg     rms          rms(c)
DAV:   1    -0.204300552379E+04   -0.20430E+04   -0.20295E+00  7155   0.524E+00    0.714E+00
DAV:   2    -0.204107752509E+04    0.19280E+01   -0.47425E-01  7515   0.606E+00    0.272E+00
DAV:   3    -0.204116369820E+04   -0.86173E-01   -0.45575E-01  6795   0.133E+00    0.172E+00
DAV:   4    -0.204114903735E+04    0.14661E-01   -0.32142E-02  7635   0.493E-01    0.145E+00
DAV:   5    -0.204112752189E+04    0.21515E-01   -0.14951E-02  7335   0.347E-01    0.107E+00
DAV:   6    -0.204111760740E+04    0.99145E-02   -0.22201E-02  7845   0.481E-01    0.832E-01
DAV:   7    -0.204111836194E+04   -0.75454E-03   -0.61377E-03  7065   0.244E-01    0.651E-01
DAV:   8    -0.204111750180E+04    0.86014E-03   -0.13949E-03  7170   0.108E-01    0.628E-01
DAV:   9    -0.204111661858E+04    0.88322E-03   -0.39629E-04  4275   0.762E-02    0.567E-01
DAV:  10    -0.204111593668E+04    0.68190E-03   -0.49887E-03  7440   0.157E-01    0.481E-01
DAV:  11    -0.204111591480E+04    0.21879E-04   -0.24209E-04  3435   0.815E-02
   1 F= -.20411159E+04 E0= -.20411125E+04  d E =-.687250E-02

  FREE ENERGIE OF THE ION-ELECTRON SYSTEM (eV)
  ---------------------------------------------------
  free  energy   TOTEN  =     -2041.11591480 eV

  energy  without entropy=    -2041.10904230  energy(sigma->0) =    -2041.11247855

 dipolmoment          -0.000000      0.000000     -0.100771 electrons x Angstroem
```

With H₂O, split:

```
       N       E                     dE             d eps       ncg     rms          rms(c)
DAV:   1    -0.206112629552E+04   -0.20611E+04   -0.14234E-01  7560   0.230E+00    0.203E+00
DAV:   2    -0.206672890829E+04   -0.56026E+01   -0.52291E+00  7368   0.148E+01    0.118E+01
DAV:   3    -0.206081658398E+04    0.59123E+01   -0.93485E+00  7580   0.114E+01    0.261E+00
DAV:   4    -0.206104717826E+04   -0.23059E+00   -0.25678E-01  7320   0.166E+00    0.127E+00
DAV:   5    -0.206102859035E+04    0.18588E-01   -0.40159E-02  8160   0.711E-01    0.700E-01
DAV:   6    -0.206102307133E+04    0.55190E-02   -0.89258E-03  7712   0.298E-01    0.548E-01
DAV:   7    -0.206102108696E+04    0.19844E-02   -0.27528E-03  7232   0.174E-01    0.365E-01
DAV:   8    -0.206101941714E+04    0.16698E-02   -0.93269E-04  5560   0.150E-01    0.234E-01
DAV:   9    -0.206101866879E+04    0.74835E-03   -0.13745E-03  6928   0.112E-01    0.130E-01
DAV:  10    -0.206101825300E+04    0.41579E-03   -0.17504E-04  3616   0.786E-02    0.889E-02
DAV:  11    -0.206101821922E+04    0.33785E-04   -0.91030E-05  2952   0.607E-02
   1 F= -.20610182E+04 E0= -.20610161E+04  d E =-.421693E-02

  FREE ENERGIE OF THE ION-ELECTRON SYSTEM (eV)
  ---------------------------------------------------
  free  energy   TOTEN  =     -2061.01821922 eV

  energy  without entropy=    -2061.01400228  energy(sigma->0) =    -2061.01611075

 dipolmoment          -0.000000      0.000000     -0.189037 electrons x Angstroem

 POSITION                                       TOTAL-FORCE (eV/Angst)
 -----------------------------------------------------------------------------------
     -0.83807     -0.11042     23.27228         0.013303     -0.023822      0.133784
     -4.91351      0.49467     20.69899         0.197852     -0.328051      0.105155
     -6.12484      0.01262      8.53359         0.215445      0.038515     -0.071614
     -6.16112     -2.70188      8.64973        -0.119674     -0.306908     -0.413333
     -1.52691      2.64468      8.60350        -0.278206      0.482621     -0.573447
     -1.50478     -0.01354      8.64973         0.326341     -0.050022     -0.413808
     -3.87375      1.31229      8.53359        -0.140961     -0.166879     -0.071110
     -3.89322     -1.25331      8.59661         0.161951     -0.279123      0.285221
     -5.32851     -1.24520     11.06856        -0.255334     -0.077961     -0.454596
     -7.81034      0.00516     11.06745         0.041833     -0.033165     -0.359026
     -0.72217      1.25083     11.07488        -0.046805      0.081535     -0.421024
     -3.02454      2.76825     11.06745         0.007678     -0.052709     -0.359053
     -3.18261     -0.00626     11.06856         0.195627      0.181876     -0.455296
     -5.32005      1.21802     11.04691        -0.031320      0.054846     -0.402020
     -1.59798      2.76778     13.12289         0.023061     -0.039460      0.110938
     -6.21480     -2.76778     13.12289         0.011518      0.061735      0.128768
     -6.03769     -0.00000     13.12289        -0.056655      0.005656      0.117511
     -3.90639     -1.23051     13.12289         0.042724     -0.072818      0.152835
     -3.90639      1.23051     13.12289         0.022693      0.052235      0.117633
     -1.42087      0.00000     13.12289        -0.058862      0.020201      0.128374
     -5.37234     -1.30860     15.59572         0.016929     -0.052702      0.008923
     -7.72261      0.00000     15.59572         0.000580      0.035747     -0.017426
     -7.68076     -2.68969     15.59572         0.001391     -0.000629      0.022990
     -3.06393      2.68969     15.59572        -0.033207      0.014828     -0.018181
     -3.10579     -0.00000     15.59572         0.035682     -0.040752      0.015193
     -5.37234      1.30860     15.59572         0.018279     -0.028855      0.030081
     -6.18801     -2.69290     18.03598         0.118937     -0.007182      0.163878
     -1.58161      2.73461     18.03857        -0.150014      0.299279     -0.348461
     -6.10658     -0.01213     18.03925         0.037931      0.233980      0.015287
     -3.86469      1.28179     18.04274        -0.207588      0.061560     -0.001702
     -3.85827     -1.31351     18.02897         0.009890     -0.054641      0.114743
     -1.49720      0.01700     18.03659        -0.070121     -0.119448      0.148971
     -5.36552     -1.24632     20.45682         0.399094      0.189715      0.318934
     -7.76733     -0.00709     20.55430        -0.130431     -0.002492      0.223395
     -0.72242      1.25082     20.56053        -0.164195      0.278720     -0.313218
     -3.03487      2.72166     20.55686         0.042344      0.135739      0.212876
     -3.15089      0.02097     20.46856        -0.361522     -0.198126      0.285420
     -5.39694      1.35211     20.62304        -0.058086      0.058436     -0.007507
     -8.43326      4.01091      8.53359         0.215712      0.038717     -0.071800
     -8.46953      1.29640      8.64973        -0.118571     -0.306561     -0.413851
    -10.76056      2.64468      8.60350        -0.277802      0.481810     -0.571578
     -3.81319      3.98475      8.64973         0.325593     -0.050877     -0.414226
     -6.18216      5.31058      8.53359        -0.141234     -0.166819     -0.071145
     -6.20164      2.74498      8.59661         0.161411     -0.278033      0.285049
     -7.63692      2.75309     11.06856        -0.255835     -0.080107     -0.457074
    -10.11875      4.00345     11.06745         0.042145     -0.032920     -0.358490
     -9.95582      1.25083     11.07488        -0.047152      0.081959     -0.421800
     -5.33295      6.76654     11.06745         0.007138     -0.052949     -0.359049
     -5.49102      3.99203     11.06856         0.197522      0.181245     -0.457179
     -7.62846      5.21630     11.04691        -0.031574      0.055456     -0.403427
    -10.83163      2.76778     13.12289         0.019195     -0.033306      0.104739
     -8.52321      1.23051     13.12289         0.010490      0.068472      0.128487
     -8.34611      3.99829     13.12289        -0.044129      0.004988      0.108386
     -6.21480      2.76778     13.12289         0.043586     -0.075064      0.153523
     -6.21480      5.22880     13.12289         0.016972      0.040940      0.108195
     -3.72928      3.99829     13.12289        -0.064637      0.024902      0.128553
     -7.68075      2.68969     15.59572         0.011375     -0.038949     -0.000518
    -10.03102      3.99829     15.59572         0.006656      0.010576      0.058529
     -3.06393      5.30688     15.59572        -0.089197      0.152731     -0.089323
     -5.37234      6.68798     15.59572        -0.009770      0.001357      0.059353
     -5.41420      3.99829     15.59572         0.023163     -0.033801      0.003081
     -7.68075      5.30688     15.59572         0.006527     -0.018340      0.041476
     -8.48605      1.32364     18.02762         0.136347      0.116848      0.054993
     -3.89302      6.74186     18.12916         0.048479     -0.040643      0.325841
     -8.40888      3.99421     18.04331         0.031805     -0.020637      0.026211
     -6.18367      5.28475     18.03710         0.044074     -0.073725      0.024070
     -6.16918      2.68811     18.03260        -0.056335      0.103484     -0.071667
     -3.83070      4.01254     18.02483        -0.160237     -0.093852      0.041327
     -7.65224      2.71838     20.48579        -0.356756      0.446842      0.413018
    -10.01825      3.99537     20.66133         0.189413     -0.047087     -0.219670
     -3.03205      5.25037     20.50694        -0.193944      0.296057      0.022846
     -5.37519      6.67850     20.64620        -0.040968     -0.202040     -0.309670
     -5.44992      3.99027     20.48484        -0.223229      0.515372      0.384283
     -7.68807      5.32790     20.50582         0.254380     -0.523822      0.569709
     -6.91145     -3.97417     22.84945        -0.004304     -0.012338     -0.001853
     -4.62882      0.02078      7.70740        -0.113282      0.196384      1.195813
      0.00000      0.00000     12.08869         0.007919     -0.013875     -0.089120
     -4.61682     -0.00000     12.08869         0.002563     -0.004390     -0.394590
    -11.52546      3.97337     21.24848         0.028972      0.012481      0.312248
     -6.93723      4.01907      7.70740        -0.113516      0.196559      1.196252
     -9.23365      0.00000     12.08869         0.006036     -0.010448     -0.089687
     -6.92524      3.99829     12.08869        -0.001084      0.002260     -0.386378
     -2.30590      3.99304     21.43509         0.039908     -0.063007     -1.310073
      0.00000      0.00000     16.80258         0.137503     -0.220533      0.583054
     -4.61682     -0.00000     16.80258        -0.209768      0.342412      0.221296
     -9.23365      0.00000     16.80258         0.230708     -0.394558      0.433478
     -6.92524      3.99829     16.80258        -0.097501      0.131182     -0.026089
     -4.67162     -2.66645      9.84742        -0.120329      0.056902      0.094265
     -6.94799     -1.38545      9.77597         0.283349     -0.018435      1.175341
     -2.25140      1.32612      9.77597        -0.125917     -0.254605      1.175578
     -2.28022     -1.28577      9.84742         0.011343      0.132716      0.094201
     -9.23364      5.33104     14.34041        -0.003904      0.010176     -0.061683
     -6.92524     -1.33276     14.34041         0.005734      0.000011     -0.006982
     -2.30841      1.33276     14.34041        -0.003316     -0.002767     -0.008432
     -2.30841     -1.33276     14.34041        -0.006374      0.007382     -0.062141
     -4.58630     -2.61198     19.33981        -0.448530      0.354170     -0.714022
     -6.89054     -1.32748     19.26062        -0.695560     -0.595646     -0.122283
     -2.33081      1.30565     19.26160         0.862443      0.256505     -0.068403
     -2.36862     -1.33236     19.33699        -0.076421      0.602741     -0.709460
     -6.98003      1.33184      9.84742        -0.121866      0.055933      0.094837
     -9.25640      2.61283      9.77597         0.280957     -0.016755      1.175107
     -4.55981      5.32440      9.77597        -0.126070     -0.251506      1.175397
     -4.58863      2.71252      9.84742         0.012723      0.133543      0.094649
     -6.92523      1.33276     14.34041        -0.019647      0.003304     -0.045897
     -9.23365      2.66553     14.34041        -0.009920     -0.031277     -0.033155
     -4.61682      5.33105     14.34041         0.031636     -0.004087     -0.033448
     -4.61683      2.66553     14.34041         0.007308      0.017215     -0.045944
     -6.94757      1.38370     19.31721         0.317406     -0.599870     -0.751529
     -9.15156      2.68689     19.29939         0.647409      0.186846      0.043478
     -4.67848      5.27171     19.29220        -0.454503     -0.516546      0.111875
     -4.65038      2.70775     19.31590         0.379184     -0.491784     -0.706995
 -----------------------------------------------------------------------------------
    total drift:                               -0.005390      0.000254      0.166871
```

For H₂O alone:

```
  FREE ENERGIE OF THE ION-ELECTRON SYSTEM (eV)
  ---------------------------------------------------
  free  energy   TOTEN  =       -15.06444121 eV

  energy  without entropy=      -15.06444121  energy(sigma->0) =      -15.06444121
```

So E = −2061.0161 − (−2041.1125) − (−15.0644) = −4.839 eV, against PET-MAD's −4.301. The largest force on the molecule's atoms is 0.40 eV/Å.

With NH₃:

```
       N       E                     dE             d eps       ncg     rms          rms(c)
DAV:   1    -0.206393679903E+04   -0.20639E+04   -0.39582E-01  7620   0.115E+00    0.152E+00
DAV:   2    -0.206387839929E+04    0.58400E-01   -0.55960E-01  7500   0.109E+00    0.626E-01
DAV:   3    -0.206388021324E+04   -0.18139E-02   -0.15745E-02  7110   0.275E-01    0.370E-01
DAV:   4    -0.206387898376E+04    0.12295E-02   -0.28245E-03  7380   0.151E-01    0.293E-01
DAV:   5    -0.206387800011E+04    0.98365E-03   -0.12405E-03  5370   0.123E-01    0.225E-01
DAV:   6    -0.206387809489E+04   -0.94786E-04   -0.14627E-03  6210   0.105E-01    0.177E-01
DAV:   7    -0.206387835624E+04   -0.26135E-03   -0.21278E-04  3765   0.739E-02    0.141E-01
DAV:   8    -0.206387832072E+04    0.35528E-04   -0.71382E-04  5325   0.733E-02
   1 F= -.20638783E+04 E0= -.20638742E+04  d E =-.821172E-02

  FREE ENERGIE OF THE ION-ELECTRON SYSTEM (eV)
  ---------------------------------------------------
  free  energy   TOTEN  =     -2063.87832072 eV

  energy  without entropy=    -2063.87010900  energy(sigma->0) =    -2063.87421486

 dipolmoment          -0.000000      0.000000     -1.168491 electrons x Angstroem

 POSITION                                       TOTAL-FORCE (eV/Angst)
 -----------------------------------------------------------------------------------
     -1.93235      3.33266     23.39232        -0.042130      0.051403     -0.075877
     -3.22460      4.37474     23.27015         0.020763     -0.092746     -0.101546
     -8.61180      0.95523     23.16320         0.041898      0.003533     -0.085003
     -9.21350      0.16588     22.91312        -0.021991      0.017925      0.709945
     -6.12484      0.01262      8.53359         0.216656      0.041709     -0.073972
     -6.16112     -2.70188      8.64973        -0.111142     -0.306995     -0.413206
     -1.52691      2.64468      8.60350        -0.278655      0.483602     -0.576028
     -1.50478     -0.01354      8.64973         0.322260     -0.057001     -0.413770
     -3.87375      1.31229      8.53359        -0.144055     -0.166351     -0.073740
     -3.89322     -1.25331      8.59661         0.162806     -0.281159      0.281727
     -5.32851     -1.24520     11.06856        -0.253212     -0.083951     -0.462168
     -7.81034      0.00516     11.06745         0.045464     -0.032032     -0.363032
     -0.72217      1.25083     11.07488        -0.047083      0.081977     -0.421990
     -3.02454      2.76825     11.06745         0.005332     -0.055342     -0.363175
     -3.18261     -0.00626     11.06856         0.199489      0.177259     -0.462677
     -5.32005      1.21802     11.04691        -0.034607      0.059901     -0.405179
     -1.59798      2.76778     13.12289         0.020270     -0.034359      0.106073
     -6.21480     -2.76778     13.12289         0.011043      0.070510      0.124849
     -6.03769     -0.00000     13.12289        -0.048605     -0.000069      0.109690
     -3.90639     -1.23051     13.12289         0.036732     -0.063744      0.145476
     -3.90639      1.23051     13.12289         0.023483      0.041345      0.109354
     -1.42087      0.00000     13.12289        -0.064380      0.024975      0.123878
     -5.37234     -1.30860     15.59572         0.033434     -0.079760     -0.037755
     -7.72261      0.00000     15.59572         0.019066      0.042172      0.015754
     -7.68076     -2.68969     15.59572        -0.102379      0.183810     -0.171813
     -3.06393      2.68969     15.59572        -0.042806      0.006584      0.027149
     -3.10579     -0.00000     15.59572         0.066089     -0.063938     -0.046021
     -5.37234      1.30860     15.59572         0.016055     -0.013027      0.038451
     -6.18451     -2.68788     18.03236         0.208858     -0.036182      0.079013
     -8.50841     -1.25577     18.09346         0.075655     -0.082938      0.376215
     -6.10027     -0.02491     18.03869         0.082861     -0.041953      0.017140
     -3.85482      1.27544     18.04826         0.012147     -0.109296     -0.000046
     -3.85814     -1.30685     18.04291         0.040444     -0.087174      0.187449
     -1.50331      0.02457     18.03531        -0.078823     -0.223305      0.070539
     -5.34779     -1.28384     20.47997        -0.119820      0.358885      0.439913
     -7.68315     -0.01713     20.70562         0.203518     -0.074101     -0.081208
     -7.63300     -2.76085     20.57155        -0.165824      0.190711     -0.156061
     -3.07194      2.64772     20.73912        -0.036280     -0.222240     -0.094046
     -3.13220     -0.00687     20.48494        -0.256837      0.274036      0.428841
     -5.38128      1.32708     20.51045         0.243111     -0.460455      0.633527
     -8.43326      4.01091      8.53359         0.216548      0.041508     -0.073524
     -8.46953      1.29640      8.64973        -0.111894     -0.306736     -0.412348
    -10.76056      2.64468      8.60350        -0.278814      0.483590     -0.576483
     -3.81319      3.98475      8.64973         0.322495     -0.056346     -0.413237
     -6.18216      5.31058      8.53359        -0.143756     -0.166181     -0.073152
     -6.20164      2.74498      8.59661         0.163031     -0.281419      0.282688
     -7.63692      2.75309     11.06856        -0.252010     -0.083367     -0.459933
    -10.11875      4.00345     11.06745         0.044782     -0.032404     -0.361195
     -9.95582      1.25083     11.07488        -0.046834      0.081440     -0.421077
     -5.33295      6.76654     11.06745         0.005836     -0.055069     -0.361113
     -5.49102      3.99203     11.06856         0.198258      0.176331     -0.460381
     -7.62846      5.21630     11.04691        -0.033971      0.059013     -0.402676
    -10.83163      2.76778     13.12289         0.027614     -0.047185      0.111702
     -8.52321      1.23051     13.12289         0.016156      0.058555      0.125081
     -8.34611      3.99829     13.12289        -0.056606      0.002343      0.120717
     -6.21480      2.76778     13.12289         0.041423     -0.072142      0.153377
     -6.21480      5.22880     13.12289         0.024971      0.049646      0.120439
     -3.72928      3.99829     13.12289        -0.056620      0.015441      0.123945
     -7.68075      2.68969     15.59572         0.034017     -0.086388      0.000305
    -10.03102      3.99829     15.59572         0.073115      0.049018     -0.091543
     -3.06393      5.30688     15.59572        -0.023080      0.036779     -0.001330
     -5.37234      6.68798     15.59572        -0.072833     -0.039113     -0.084043
     -5.41420      3.99829     15.59572         0.068459     -0.069875     -0.004248
     -7.68075      5.30688     15.59572         0.030533     -0.043144      0.051428
     -8.49065      1.30184     18.03970         0.093883      0.121947      0.359594
    -10.81248      2.73742     18.05698        -0.166981      0.310785     -0.251162
     -8.41163      3.97750     18.02855         0.006905      0.146952      0.093893
     -6.16407      5.28043     18.02880        -0.096833      0.041509      0.077754
     -6.15515      2.67837     18.02823         0.031430     -0.059208     -0.001341
     -3.79904      4.01115     18.04765        -0.183651     -0.035546      0.359999
     -7.67334      2.70868     20.47904         0.348060      0.151288      0.469679
    -10.04461      3.98688     20.58921        -0.136792     -0.112320      0.150726
     -9.97088      1.28208     20.61771        -0.154084      0.213635     -0.085261
     -5.34931      6.69784     20.59077         0.156606      0.102688      0.147041
     -5.43157      4.00892     20.47810        -0.313641     -0.256692      0.465453
     -7.67846      5.31555     20.49446         0.262581     -0.543628      0.755144
     -4.62882      0.02078      7.70740        -0.112535      0.195105      1.194307
      0.00000      0.00000     12.08869         0.004371     -0.008700     -0.076880
     -4.61682     -0.00000     12.08869         0.001446     -0.001554     -0.372811
    -11.51221      3.95647     21.45883        -0.050143      0.046086     -1.229654
     -6.93723      4.01907      7.70740        -0.112726      0.195097      1.192134
     -9.23365      0.00000     12.08869         0.006645     -0.012893     -0.077483
     -6.92524      3.99829     12.08869         0.003711     -0.005198     -0.387493
     -9.21584     -0.02452     21.09830         0.049329     -0.042534     -0.440908
      0.00000      0.00000     16.80258         0.208314     -0.370515      0.695869
     -4.61682     -0.00000     16.80258        -0.153831      0.303033      0.280002
     -9.23365      0.00000     16.80258         0.185131     -0.324500      0.435718
     -6.92524      3.99829     16.80258        -0.258927      0.466050      0.062146
     -4.67162     -2.66645      9.84742        -0.108724      0.053059      0.087662
     -6.94799     -1.38545      9.77597         0.274191     -0.005252      1.176460
     -2.25140      1.32612      9.77597        -0.132764     -0.240708      1.177022
     -2.28022     -1.28577      9.84742         0.008801      0.121482      0.087439
     -9.23364      5.33104     14.34041        -0.028518     -0.000397     -0.023322
     -6.92524     -1.33276     14.34041        -0.019926     -0.055957      0.021569
     -2.30841      1.33276     14.34041         0.052669     -0.009512      0.018195
     -2.30841     -1.33276     14.34041         0.015732      0.021319     -0.023796
     -4.59419     -2.61115     19.35289        -0.264242     -0.023677     -1.227661
     -6.85870     -1.35290     19.28449         0.590920      0.354791     -0.114448
     -2.32444      1.27082     19.29085        -0.550525     -0.312491     -0.037642
     -2.36148     -1.32381     19.35352         0.180135      0.254233     -1.185999
     -6.98003      1.33184      9.84742        -0.107077      0.052441      0.088011
     -9.25640      2.61283      9.77597         0.273429     -0.006525      1.174526
     -4.55981      5.32440      9.77597        -0.131144     -0.240284      1.175328
     -4.58863      2.71252      9.84742         0.008463      0.119515      0.087759
     -6.92523      1.33276     14.34041        -0.019006      0.006703     -0.057053
     -9.23365      2.66553     14.34041        -0.003588      0.014011      0.012943
     -4.61682      5.33105     14.34041        -0.016189      0.012792      0.009900
     -4.61683      2.66553     14.34041         0.005464      0.015649     -0.060218
     -6.88957      1.38958     19.32914        -0.134508      0.184611     -0.755956
     -9.17830      2.68792     19.26767        -0.592713     -0.491758     -0.362211
     -4.66163      5.29967     19.26730         0.743575      0.337535     -0.320928
     -4.67756      2.66456     19.33998        -0.112352      0.161019     -0.804111
 -----------------------------------------------------------------------------------
    total drift:                               -0.012049      0.008465     -0.076732
```

For NH₃ alone:

```
  FREE ENERGIE OF THE ION-ELECTRON SYSTEM (eV)
  ---------------------------------------------------
  free  energy   TOTEN  =       -20.19720939 eV

  energy  without entropy=      -20.19720939  energy(sigma->0) =      -20.19720939
```

So E = −2063.8742 − (−2041.1125) − (−20.1972) = −2.565 eV, against PET-MAD's −2.773. The largest force on the molecule's atoms is 0.71 eV/Å.

With CO₂:

```
       N       E                     dE             d eps       ncg     rms          rms(c)
DAV:   1    -0.113751120100E+06   -0.11375E+06   -0.89626E+05  6690   0.248E+03    0.627E+03
DAV:   2    -0.942227960348E+05    0.19528E+05   -0.21351E+06  8055   0.310E+03    0.263E+03
DAV:   3    -0.338880261228E+05    0.60335E+05   -0.10419E+06  8280   0.269E+03    0.415E+03
DAV:   4    -0.484237549163E+05   -0.14536E+05   -0.14203E+05  8880   0.149E+03    0.227E+03
DAV:   5    -0.968370038418E+04    0.38740E+05   -0.13739E+05  8535   0.638E+02    0.323E+03
DAV:   6    -0.310602808632E+05   -0.21377E+05   -0.12375E+05  7485   0.960E+02    0.364E+03
DAV:   7    -0.231423525690E+05    0.79179E+04   -0.28556E+04  6930   0.530E+02    0.369E+03
DAV:   8    -0.109311625318E+05    0.12211E+05   -0.10410E+04  7815   0.579E+02    0.258E+03
DAV:   9    -0.532770445166E+04    0.56035E+04   -0.14440E+05  8685   0.510E+02    0.228E+04
DAV:  10    -0.111804631157E+05   -0.58528E+04   -0.67099E+04  8775   0.890E+02    0.442E+03
DAV:  11    -0.912952344405E+04    0.20509E+04   -0.10802E+04  8880   0.339E+02    0.186E+03
DAV:  12    -0.589353171108E+03    0.85402E+04   -0.23564E+04  8460   0.197E+02    0.814E+02
DAV:  13    -0.427589199644E+04   -0.36865E+04   -0.30479E+04  8295   0.384E+02    0.105E+03
DAV:  14    -0.252146343360E+04    0.17544E+04   -0.15520E+04  8085   0.441E+02    0.542E+02
DAV:  15    -0.294881399535E+04   -0.42735E+03   -0.54673E+03  8505   0.234E+02    0.759E+02
DAV:  16    -0.309504134125E+04   -0.14623E+03   -0.16011E+03  8175   0.108E+02    0.801E+02
DAV:  17    -0.291412121050E+04    0.18092E+03   -0.67077E+02  8205   0.726E+01    0.870E+02
DAV:  18    -0.302359900069E+04   -0.10948E+03   -0.53084E+02  7710   0.561E+01    0.823E+02
DAV:  19    -0.287346739056E+04    0.15013E+03   -0.20162E+02  8025   0.489E+01    0.777E+02
DAV:  20    -0.276761092381E+04    0.10586E+03   -0.21996E+02  7965   0.320E+01    0.720E+02
DAV:  21    -0.267473855397E+04    0.92872E+02   -0.85874E+01  7935   0.360E+01    0.604E+02
DAV:  22    -0.263846860119E+04    0.36270E+02   -0.11339E+02  7740   0.264E+01    0.589E+02
DAV:  23    -0.259119661984E+04    0.47272E+02   -0.35687E+01  7920   0.124E+01    0.552E+02
DAV:  24    -0.254164647075E+04    0.49550E+02   -0.15521E+02  7395   0.233E+01    0.413E+02
DAV:  25    -0.247470967824E+04    0.66937E+02   -0.90009E+01  7590   0.163E+01    0.391E+02
DAV:  26    -0.245469576932E+04    0.20014E+02   -0.84970E+01  7710   0.160E+01    0.328E+02
DAV:  27    -0.241792423746E+04    0.36772E+02   -0.14160E+01  7740   0.955E+00    0.317E+02
DAV:  28    -0.237544865739E+04    0.42476E+02   -0.25908E+01  7665   0.822E+00    0.269E+02
DAV:  29    -0.229315587294E+04    0.82293E+02   -0.10686E+02  7365   0.122E+01    0.218E+02
DAV:  30    -0.226981655135E+04    0.23339E+02   -0.23488E+01  7725   0.113E+01    0.196E+02
DAV:  31    -0.224903817339E+04    0.20778E+02   -0.21522E+01  7965   0.676E+00    0.202E+02
DAV:  32    -0.222790129354E+04    0.21137E+02   -0.10568E+01  7530   0.793E+00    0.206E+02
DAV:  33    -0.220747477477E+04    0.20427E+02   -0.42845E+01  7665   0.965E+00    0.213E+02
DAV:  34    -0.219799487018E+04    0.94799E+01   -0.35925E+00  7290   0.431E+00    0.213E+02
DAV:  35    -0.219114475708E+04    0.68501E+01   -0.99027E-01  7800   0.256E+00    0.214E+02
DAV:  36    -0.217712981104E+04    0.14015E+02   -0.11347E+00  7440   0.359E+00    0.220E+02
DAV:  37    -0.217202355289E+04    0.51063E+01   -0.83172E+00  7230   0.731E+00    0.231E+02
DAV:  38    -0.216912182324E+04    0.29017E+01   -0.19653E+00  7455   0.327E+00    0.235E+02
DAV:  39    -0.216839083788E+04    0.73099E+00   -0.30534E-01  8055   0.202E+00    0.233E+02
DAV:  40    -0.217059772183E+04   -0.22069E+01   -0.32787E+00  7755   0.230E+00    0.239E+02
DAV:  41    -0.216946839030E+04    0.11293E+01   -0.18280E-01  7695   0.102E+00    0.241E+02
DAV:  42    -0.217257172166E+04   -0.31033E+01   -0.55868E+00  7545   0.336E+00    0.257E+02
DAV:  43    -0.217525129463E+04   -0.26796E+01   -0.49536E+00  7485   0.290E+00    0.272E+02
DAV:  44    -0.217420261970E+04    0.10487E+01   -0.23053E-01  6960   0.118E+00    0.270E+02
DAV:  45    -0.218058480657E+04   -0.63822E+01   -0.72707E+00  7485   0.526E+00    0.295E+02
DAV:  46    -0.218427462421E+04   -0.36898E+01   -0.93047E-01  7905   0.286E+00    0.303E+02
DAV:  47    -0.223868690717E+04   -0.54412E+02   -0.18900E+02  7500   0.505E+01    0.167E+02
DAV:  48    -0.221488707658E+04    0.23800E+02   -0.52888E+01  7860   0.189E+01    0.163E+02
DAV:  49    -0.221542806964E+04   -0.54099E+00   -0.11348E+01  8085   0.666E+00    0.161E+02
DAV:  50    -0.220991911049E+04    0.55090E+01   -0.29252E+01  7920   0.734E+00    0.164E+02
DAV:  51    -0.220928267738E+04    0.63643E+00   -0.88649E+00  7005   0.227E+00    0.160E+02
DAV:  52    -0.230892370944E+04   -0.99641E+02   -0.24825E+02  7320   0.218E+01    0.126E+02
DAV:  53    -0.226885651611E+04    0.40067E+02   -0.17267E+02  7770   0.393E+01    0.110E+02
DAV:  54    -0.223457869938E+04    0.34278E+02   -0.46834E+01  7770   0.203E+01    0.116E+02
DAV:  55    -0.221361718851E+04    0.20962E+02   -0.37818E+01  7860   0.313E+01    0.111E+02
DAV:  56    -0.219136780446E+04    0.22249E+02   -0.10169E+02  7935   0.222E+01    0.114E+02
DAV:  57    -0.213716429553E+04    0.54204E+02   -0.12597E+02  7665   0.212E+01    0.815E+01
DAV:  58    -0.212206133913E+04    0.15103E+02   -0.18101E+01  7470   0.107E+01    0.801E+01
DAV:  59    -0.211435960856E+04    0.77017E+01   -0.15437E+01  8025   0.935E+00    0.882E+01
DAV:  60    -0.210881908384E+04    0.55405E+01   -0.88583E+00  7665   0.894E+00    0.878E+01
DAV:  61    -0.210586572126E+04    0.29534E+01   -0.41925E+01  7590   0.636E+00    0.904E+01
DAV:  62    -0.210638753710E+04   -0.52182E+00   -0.32475E+01  7680   0.161E+01    0.100E+02
DAV:  63    -0.210185251690E+04    0.45350E+01   -0.14316E+01  7980   0.804E+00    0.928E+01
DAV:  64    -0.210675604950E+04   -0.49035E+01   -0.16716E+01  7755   0.844E+00    0.998E+01
DAV:  65    -0.210196251633E+04    0.47935E+01   -0.43981E+00  7920   0.506E+00    0.971E+01
DAV:  66    -0.210035731279E+04    0.16052E+01   -0.43722E+00  7845   0.499E+00    0.979E+01
DAV:  67    -0.209662745963E+04    0.37299E+01   -0.24480E+01  7425   0.103E+01    0.898E+01
DAV:  68    -0.210098716375E+04   -0.43597E+01   -0.36188E+01  7770   0.101E+01    0.853E+01
DAV:  69    -0.210764394359E+04   -0.66568E+01   -0.32264E+01  7545   0.416E+00    0.884E+01
DAV:  70    -0.210725516644E+04    0.38878E+00   -0.11286E+00  7590   0.243E+00    0.886E+01
DAV:  71    -0.210639429066E+04    0.86088E+00   -0.31096E-01  7995   0.126E+00    0.886E+01
DAV:  72    -0.209717887032E+04    0.92154E+01   -0.24410E+01  7575   0.818E+00    0.818E+01
DAV:  73    -0.209805215044E+04   -0.87328E+00   -0.87361E+00  7665   0.743E+00    0.856E+01
DAV:  74    -0.209292862312E+04    0.51235E+01   -0.11262E+01  7680   0.687E+00    0.847E+01
DAV:  75    -0.209212538323E+04    0.80324E+00   -0.38108E+00  7845   0.532E+00    0.847E+01
DAV:  76    -0.209156647777E+04    0.55891E+00   -0.26138E+00  7875   0.347E+00    0.839E+01
DAV:  77    -0.208685339595E+04    0.47131E+01   -0.56695E+01  7590   0.112E+01    0.636E+01
DAV:  78    -0.208614283591E+04    0.71056E+00   -0.23080E+01  7845   0.891E+00    0.603E+01
DAV:  79    -0.209042708418E+04   -0.42842E+01   -0.56769E+00  7770   0.647E+00    0.577E+01
DAV:  80    -0.208712417363E+04    0.33029E+01   -0.23421E+00  7710   0.335E+00    0.563E+01
DAV:  81    -0.208682088333E+04    0.30329E+00   -0.69055E+00  7950   0.416E+00    0.531E+01
DAV:  82    -0.208999678612E+04   -0.31759E+01   -0.72017E+01  7650   0.141E+01    0.448E+01
DAV:  83    -0.208965178490E+04    0.34500E+00   -0.13636E+01  8115   0.941E+00    0.420E+01
DAV:  84    -0.210670400598E+04   -0.17052E+02   -0.12584E+02  7935   0.747E+00    0.445E+01
DAV:  85    -0.210669518099E+04    0.88250E-02   -0.96177E+00  7875   0.734E+00    0.437E+01
DAV:  86    -0.210491978475E+04    0.17754E+01   -0.14949E+01  7890   0.627E+00    0.422E+01
DAV:  87    -0.210275538460E+04    0.21644E+01   -0.15910E+01  7770   0.812E+00    0.388E+01
DAV:  88    -0.210747914949E+04   -0.47238E+01   -0.76772E+00  8400   0.604E+00    0.386E+01
DAV:  89    -0.210399717345E+04    0.34820E+01   -0.15328E+01  7890   0.520E+00    0.383E+01
DAV:  90    -0.211424239047E+04   -0.10245E+02   -0.72527E+01  7800   0.474E+00    0.384E+01
DAV:  91    -0.211468751576E+04   -0.44513E+00   -0.67360E+00  7575   0.472E+00    0.379E+01
DAV:  92    -0.207716860739E+04    0.37519E+02   -0.51018E+01  7695   0.250E+01    0.280E+01
DAV:  93    -0.207630298254E+04    0.86562E+00   -0.34441E+01  7950   0.132E+01    0.221E+01
DAV:  94    -0.207490068788E+04    0.14023E+01   -0.13500E+01  8115   0.111E+01    0.193E+01
DAV:  95    -0.207311283384E+04    0.17879E+01   -0.44681E+00  8055   0.765E+00    0.170E+01
DAV:  96    -0.207205720501E+04    0.10556E+01   -0.47218E+00  8085   0.591E+00    0.144E+01
DAV:  97    -0.207065616474E+04    0.14010E+01   -0.47559E+00  7770   0.538E+00    0.109E+01
DAV:  98    -0.206973424023E+04    0.92192E+00   -0.15008E+00  7995   0.384E+00    0.919E+00
DAV:  99    -0.206946246812E+04    0.27177E+00   -0.10962E+00  8265   0.328E+00    0.795E+00
DAV: 100    -0.206915278620E+04    0.30968E+00   -0.72712E-01  7770   0.243E+00    0.695E+00
DAV: 101    -0.206879728302E+04    0.35550E+00   -0.21477E-01  8040   0.164E+00    0.649E+00
DAV: 102    -0.206846640187E+04    0.33088E+00   -0.26093E-01  7530   0.195E+00    0.495E+00
DAV: 103    -0.206811518590E+04    0.35122E+00   -0.14823E-01  8070   0.183E+00    0.438E+00
DAV: 104    -0.206788079497E+04    0.23439E+00   -0.24608E-01  7920   0.137E+00    0.369E+00
DAV: 105    -0.206774100434E+04    0.13979E+00   -0.60298E-02  7995   0.925E-01    0.318E+00
DAV: 106    -0.206762817342E+04    0.11283E+00   -0.38248E-02  7995   0.708E-01    0.275E+00
DAV: 107    -0.206734240412E+04    0.28577E+00   -0.23052E-01  7665   0.264E+00    0.174E+00
DAV: 108    -0.206730528537E+04    0.37119E-01   -0.10757E-01  7785   0.862E-01    0.136E+00
DAV: 109    -0.206727256818E+04    0.32717E-01   -0.17476E-02  8100   0.409E-01    0.130E+00
DAV: 110    -0.206725402791E+04    0.18540E-01   -0.75284E-03  7365   0.217E-01    0.121E+00
DAV: 111    -0.206720904438E+04    0.44984E-01   -0.80633E-03  7410   0.299E-01    0.107E+00
DAV: 112    -0.206713560367E+04    0.73441E-01   -0.32543E-02  7710   0.612E-01    0.940E-01
DAV: 113    -0.206712692569E+04    0.86780E-02   -0.14298E-02  7125   0.277E-01    0.807E-01
DAV: 114    -0.206711028423E+04    0.16641E-01   -0.28775E-03  7125   0.147E-01    0.744E-01
DAV: 115    -0.206708003348E+04    0.30251E-01   -0.50925E-03  6810   0.231E-01    0.646E-01
DAV: 116    -0.206705428449E+04    0.25749E-01   -0.71055E-03  7125   0.221E-01    0.566E-01
DAV: 117    -0.206703279664E+04    0.21488E-01   -0.69939E-03  6990   0.277E-01    0.535E-01
DAV: 118    -0.206700981778E+04    0.22979E-01   -0.73303E-03  6990   0.246E-01    0.434E-01
DAV: 119    -0.206699440507E+04    0.15413E-01   -0.64509E-03  7110   0.189E-01    0.345E-01
DAV: 120    -0.206698505957E+04    0.93455E-02   -0.40623E-03  6750   0.144E-01    0.286E-01
DAV: 121    -0.206697322013E+04    0.11839E-01   -0.50855E-03  6975   0.209E-01    0.196E-01
DAV: 122    -0.206696727553E+04    0.59446E-02   -0.89925E-03  6945   0.221E-01    0.107E-01
DAV: 123    -0.206696759483E+04   -0.31930E-03   -0.30630E-03  5505   0.106E-01    0.106E-01
DAV: 124    -0.206696707635E+04    0.51848E-03   -0.66714E-04  5220   0.784E-02    0.810E-02
DAV: 125    -0.206696711901E+04   -0.42656E-04   -0.10169E-03  6465   0.743E-02
   1 F= -.20669671E+04 E0= -.20669634E+04  d E =-.749749E-02

  FREE ENERGIE OF THE ION-ELECTRON SYSTEM (eV)
  ---------------------------------------------------
  free  energy   TOTEN  =     -2066.96711901 eV

  energy  without entropy=    -2066.95962152  energy(sigma->0) =    -2066.96337026

 dipolmoment          -0.000000      0.000000     -0.776144 electrons x Angstroem

 POSITION                                       TOTAL-FORCE (eV/Angst)
 -----------------------------------------------------------------------------------
     -5.01546      6.67603     23.47478        -0.362459     -0.312702     -0.336891
     -6.12484      0.01262      8.53359         0.219349      0.040157     -0.068645
     -6.16112     -2.70188      8.64973        -0.116804     -0.305617     -0.409489
     -1.52691      2.64468      8.60350        -0.280749      0.487741     -0.574756
     -1.50478     -0.01354      8.64973         0.323619     -0.050635     -0.409597
     -3.87375      1.31229      8.53359        -0.143805     -0.169480     -0.068575
     -3.89322     -1.25331      8.59661         0.163241     -0.280123      0.285772
     -5.32851     -1.24520     11.06856        -0.249659     -0.077878     -0.452655
     -7.81034      0.00516     11.06745         0.042077     -0.032152     -0.355476
     -0.72217      1.25083     11.07488        -0.047085      0.081559     -0.418789
     -3.02454      2.76825     11.06745         0.007414     -0.052630     -0.355579
     -3.18261     -0.00626     11.06856         0.192567      0.177353     -0.452300
     -5.32005      1.21802     11.04691        -0.031183      0.054626     -0.394579
     -1.59798      2.76778     13.12289         0.029885     -0.052089      0.116373
     -6.21480     -2.76778     13.12289         0.015683      0.057235      0.126598
     -6.03769     -0.00000     13.12289        -0.054764      0.002399      0.123458
     -3.90639     -1.23051     13.12289         0.042773     -0.072869      0.158051
     -3.90639      1.23051     13.12289         0.025600      0.048578      0.123650
     -1.42087      0.00000     13.12289        -0.056613      0.014967      0.125951
     -5.37234     -1.30860     15.59572         0.048565     -0.083501      0.020801
     -7.72261      0.00000     15.59572         0.088469      0.030459     -0.103807
     -7.68076     -2.68969     15.59572        -0.009825      0.027528      0.043509
     -3.06393      2.68969     15.59572        -0.058261     -0.054023     -0.098474
     -3.10579     -0.00000     15.59572         0.053410     -0.084507      0.013025
     -5.37234      1.30860     15.59572         0.035100     -0.060374      0.080189
     -6.18566     -2.71050     18.06470         0.089971      0.149766      0.360657
     -8.50235     -1.26197     18.07635        -0.174879      0.331340     -0.274491
     -6.10466     -0.03501     18.03724        -0.020596      0.136568      0.038486
     -3.83906      1.27582     18.03197        -0.076231      0.044766      0.069362
     -3.84843     -1.32562     18.02007         0.023753     -0.066323     -0.008099
     -1.47915      0.00978     18.06030        -0.210207     -0.009277      0.355130
     -5.35233     -1.28440     20.47356         0.339766      0.085315      0.387671
     -7.74172     -0.00805     20.59440        -0.241922     -0.086267      0.225743
     -7.65783     -2.72105     20.71706        -0.143984      0.270367     -0.120435
     -3.03841      2.70106     20.59291         0.144633      0.227284      0.228149
     -3.12390     -0.00374     20.47860        -0.228796     -0.242961      0.340474
     -5.36836      1.31369     20.49641         0.271761     -0.534409      0.733692
     -8.43326      4.01091      8.53359         0.219832      0.040145     -0.069119
     -8.46953      1.29640      8.64973        -0.115713     -0.306439     -0.409854
    -10.76056      2.64468      8.60350        -0.280898      0.486753     -0.573080
     -3.81319      3.98475      8.64973         0.323958     -0.051270     -0.410561
     -6.18216      5.31058      8.53359        -0.144111     -0.169247     -0.069137
     -6.20164      2.74498      8.59661         0.163059     -0.280063      0.285538
     -7.63692      2.75309     11.06856        -0.250839     -0.078452     -0.454354
    -10.11875      4.00345     11.06745         0.043045     -0.031968     -0.358233
     -9.95582      1.25083     11.07488        -0.047057      0.081447     -0.418854
     -5.33295      6.76654     11.06745         0.006482     -0.053293     -0.358672
     -5.49102      3.99203     11.06856         0.193503      0.178068     -0.453369
     -7.62846      5.21630     11.04691        -0.031478      0.055927     -0.397139
    -10.83163      2.76778     13.12289         0.019549     -0.034243      0.108799
     -8.52321      1.23051     13.12289         0.009731      0.071560      0.127057
     -8.34611      3.99829     13.12289        -0.050309      0.000102      0.111652
     -6.21480      2.76778     13.12289         0.037505     -0.064229      0.147516
     -6.21480      5.22880     13.12289         0.025256      0.043518      0.110193
     -3.72928      3.99829     13.12289        -0.066493      0.027282      0.126557
     -7.68075      2.68969     15.59572         0.027889     -0.099214     -0.065240
    -10.03102      3.99829     15.59572         0.014310      0.055863      0.034395
     -3.06393      5.30688     15.59572        -0.088259      0.162169     -0.151878
     -5.37234      6.68798     15.59572        -0.040634      0.024534      0.044287
     -5.41420      3.99829     15.59572         0.075997     -0.075918     -0.074435
     -7.68075      5.30688     15.59572         0.013956     -0.027856      0.035324
     -8.48841      1.30744     18.02628         0.217415     -0.031040      0.062218
    -10.80888      2.73330     18.07754         0.102623     -0.093681      0.398240
     -8.40440      3.97208     18.03770         0.076622     -0.037348      0.006096
     -6.16045      5.27227     18.02920         0.028367     -0.092965      0.009999
     -6.16129      2.68038     18.04151         0.021470     -0.041204      0.158936
     -3.81061      4.00784     18.01938        -0.079879     -0.208165      0.046933
     -7.65214      2.71022     20.47638        -0.159836      0.352480      0.410864
     -9.96710      3.97921     20.72694         0.214432     -0.041862     -0.157284
     -9.94489      1.23644     20.53951        -0.165572      0.203852     -0.067895
     -5.37803      6.62692     20.71710         0.005988     -0.140769     -0.237647
     -5.43740      3.98900     20.46914        -0.215455      0.311742      0.417818
     -7.67466      5.31492     20.49702         0.212857     -0.428946      0.594046
     -4.55390      7.64074     22.95956         0.176699      0.507028     -0.104071
     -5.48314      5.75550     23.95601         0.100775     -0.002701      0.215054
     -4.62882      0.02078      7.70740        -0.113394      0.196664      1.196010
      0.00000      0.00000     12.08869         0.007002     -0.012203     -0.088536
     -4.61682     -0.00000     12.08869         0.004146     -0.006615     -0.402135
    -11.50196      3.94786     21.05101        -0.121153     -0.128026      0.376261
     -6.93723      4.01907      7.70740        -0.113496      0.196437      1.199348
     -9.23365      0.00000     12.08869         0.004132     -0.007119     -0.090445
     -6.92524      3.99829     12.08869         0.001418     -0.001568     -0.386199
     -9.21881     -0.02123     21.46905         0.111861     -0.199057     -1.385248
      0.00000      0.00000     16.80258         0.195769     -0.273913      0.389815
     -4.61682     -0.00000     16.80258        -0.286387      0.483196      0.143306
     -9.23365      0.00000     16.80258         0.295849     -0.459108      0.682010
     -6.92524      3.99829     16.80258        -0.143698      0.219196      0.200448
     -4.67162     -2.66645      9.84742        -0.110928      0.056671      0.089088
     -6.94799     -1.38545      9.77597         0.277559     -0.016622      1.167533
     -2.25140      1.32612      9.77597        -0.124841     -0.250088      1.168567
     -2.28022     -1.28577      9.84742         0.006359      0.124799      0.089287
     -9.23364      5.33104     14.34041        -0.010145      0.005264     -0.066229
     -6.92524     -1.33276     14.34041        -0.011636      0.033169     -0.004522
     -2.30841      1.33276     14.34041        -0.024711      0.027332     -0.003130
     -2.30841     -1.33276     14.34041        -0.001554      0.013245     -0.064828
     -4.57439     -2.61100     19.33290        -0.057784      0.185517     -0.740489
     -6.87318     -1.31555     19.29012        -0.589075     -0.508593     -0.304832
     -2.34539      1.30010     19.28799         0.744697      0.212111     -0.266083
     -2.36990     -1.33692     19.32590        -0.116508      0.143543     -0.706564
     -6.98003      1.33184      9.84742        -0.112545      0.056431      0.087745
     -9.25640      2.61283      9.77597         0.277809     -0.015017      1.169574
     -4.55981      5.32440      9.77597        -0.126172     -0.248355      1.170196
     -4.58863      2.71252      9.84742         0.006725      0.125750      0.087980
     -6.92523      1.33276     14.34041        -0.034836      0.000861     -0.022048
     -9.23365      2.66553     14.34041        -0.010768     -0.059410      0.020273
     -4.61682      5.33105     14.34041         0.055265     -0.020640      0.020785
     -4.61683      2.66553     14.34041         0.015761      0.032599     -0.019532
     -6.89974      1.37977     19.35498        -0.151280     -0.051541     -1.213876
     -9.15882      2.64146     19.27700         0.614360      0.437198     -0.065676
     -4.62745      5.25968     19.26450        -0.705238     -0.372435      0.062590
     -4.66328      2.66487     19.35135         0.102835      0.228538     -1.165248
 -----------------------------------------------------------------------------------
    total drift:                               -0.015333     -0.002265      0.008723
```

For CO₂ alone:

```
  FREE ENERGIE OF THE ION-ELECTRON SYSTEM (eV)
  ---------------------------------------------------
  free  energy   TOTEN  =       -25.19075556 eV

  energy  without entropy=      -25.19075556  energy(sigma->0) =      -25.19075556
```

So E = −2066.9634 − (−2041.1125) − (−25.1908) = −0.660 eV, against PET-MAD's −1.045. The largest force on the molecule's atoms is 0.59 eV/Å.

### Result

| Molecule | PET-MAD (eV) | DFT at that geometry, where checked (eV) | Closest contacts (Å) |
| --- | --- | --- | --- |
| H₂O, split | −4.30 | −4.84 | H–O 0.99, O–Si 1.60 |
| NH₃ | −2.77 | −2.56 | N–Si 1.82, H–Si 2.36 |
| H₂O | −2.00 |  | O–Si 1.81, H–Si 2.31 |
| CO | −1.40 |  | C–Si 1.89, O–Si 3.00 |
| CO₂ | −1.05 | −0.66 | O–Si 1.93, C–Si 2.77 |

DFT differs from PET-MAD by −0.54, +0.21 and +0.38 eV. The largest in size, 0.54 eV, is taken as PET-MAD's error bar for the molecules that were checked.

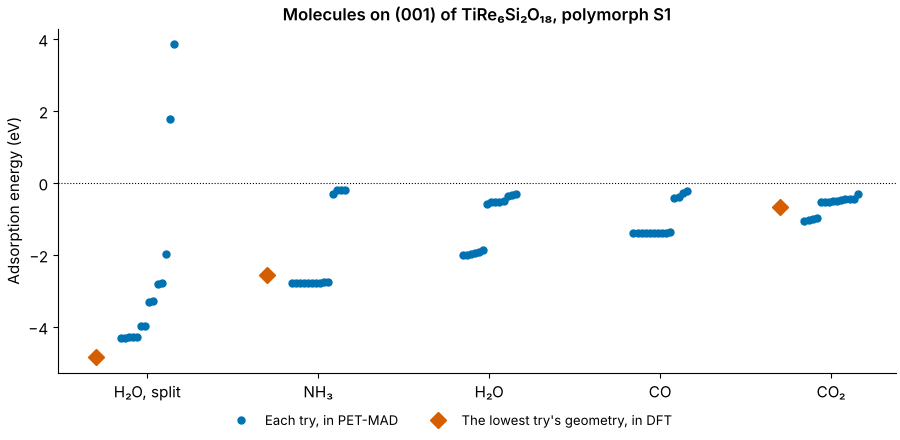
The adsorption energy at the end of each try that counts. Below zero the molecule is bound.

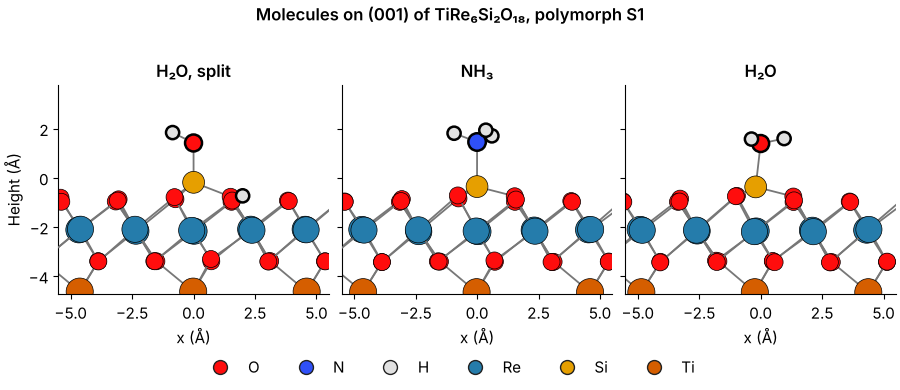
The geometries of the most strongly bound molecules in PET-MAD, seen along y, with a slice of the slab 7.2 Å deep. The molecule's atoms have heavy outlines and are drawn in front, and heights are from the face's outermost atom, which can lie outside the slice.

### Limits

These are static energies at 0 K for one molecule in each cell, with no zero-point energy or entropy. No barrier to splitting was calculated, and a search from random starts can miss the lowest site. Molecules with a spin, such as O₂, were left out, as PET-MAD has none. CO₂ was only started straight, and its lowest try stayed nearly so. Bent and bonded to the face, it might bind far more strongly. Spin–orbit coupling is left out, though it is strong in Re.

